# Simulated properties of KLuBr4, polymorph S5

The nominal charges in KLuBr4 are K +1, Lu +3 and Br -1. A structure search gave the polymorphs and their orderings their names. “The learned potential” is the interatomic potential of that search. Our DFT code, like VASP, is a plane-wave DFT code. These logs supplement a report on the compound, whose other calculations supply the inputs that aren't derived here.

S5, an ordered state, as relaxed in r²SCAN+rVV10 with no U, in fractional coordinates:
P-1; a 6.731, b 7.532, c 9.237, α 98.8, β 103.4, γ 114.5
K 2i 0.732 0.378 0.134
Lu 2i 0.341 0.105 0.630
Br 2i 0.576 0.883 0.654
Br 2i 0.942 0.727 0.465
Br 2i 0.700 0.467 0.792
Br 2i 0.773 0.951 0.117
K has 7 Br at 3.27–3.71 Å; Lu has 6 Br at 2.66–2.84 Å.
By those neighbours, the K polyhedra share corners and edges with one another and form sheets; the Lu polyhedra share edges with one another and form chains. All the bonds between cations and anions together form a three-dimensional network.

A calculation below may use another cell or other axes, or relax the structure again.

## Charges and bonding of KLuBr4 in polymorph S5

It is one ordered structure, in space group P-1.

Bader's analysis divides space at the surfaces across which the electron density has no gradient, so that each nucleus has a basin. The basins were found in the density of all electrons, rebuilt from the projector-augmented waves, with the weights of Yu and Trinkle in critic2. The smooth valence density was then added up in them, since a grid can't resolve the cusps at the nuclei.

The cell has 12 atoms, and these vectors in Å, which fix the axes x, y and z and all fractional coordinates: a₁ = (6.7305, 0.0125, 0.0022); a₂ = (-3.1331, 6.8495, 0.0166); a₃ = (-2.1333, -2.5495, 8.6181). The density is that of r²SCAN+rVV10 in VASP at 600 eV, on a 4×4×3 mesh of k-points, and is tabulated on a grid of 120×128×160 points.

```
       N       E                     dE             d eps       ncg     rms          rms(c)
DAV:   1    -0.220075420967E+03   -0.22008E+03   -0.26338E+00  5168   0.120E+01    0.151E+00
DAV:   2    -0.220067820005E+03    0.76010E-02   -0.29115E-01  6696   0.586E+00    0.847E-01
DAV:   3    -0.220066886210E+03    0.93380E-03   -0.52578E-02  6340   0.128E+00    0.317E-01
DAV:   4    -0.220068168266E+03   -0.12821E-02   -0.87075E-03  6440   0.725E-01    0.153E-01
DAV:   5    -0.220068736024E+03   -0.56776E-03   -0.14921E-03  6152   0.298E-01    0.717E-02
DAV:   6    -0.220068803043E+03   -0.67019E-04   -0.30501E-04  6008   0.189E-01    0.184E-02
DAV:   7    -0.220068895864E+03   -0.92821E-04   -0.12076E-04  5232   0.527E-02    0.886E-03
DAV:   8    -0.220068888692E+03    0.71722E-05   -0.29319E-05  4872   0.357E-02    0.506E-03
DAV:   9    -0.220068891493E+03   -0.28016E-05   -0.33880E-06  2728   0.170E-02
   1 F= -.22006889E+03 E0= -.22006889E+03  d E =-.530531E-17
```

This is critic2's table, with the atoms in order of atomic number. Volumes are in bohr³, each of 0.14818 Å³. The last column has the valence electrons in each basin, and the columns cp, ncp and mult, which label the sites, aren't used. Nor are Pop and Lap, the sums of the whole density and its Laplacian, which the cusps spoil.

```
* Integrated atomic properties
# Integrable properties 1 to 4
# Id   cp   ncp   Name  Z   mult     Volume            Pop             Lap          electrons
  1    1    1      K    19  --   1.52634343E+02  1.77310938E+01 -3.23274692E+00  8.14001494E+00
  2    2    1      K    19  --   1.52634343E+02  1.77310938E+01 -3.23274692E+00  8.14001494E+00
  3    3    2      Br   35  --   2.58256391E+02  3.58548207E+01 -7.41769546E+00  7.71020655E+00
  4    4    3      Br   35  --   2.54381880E+02  3.53657043E+01 -1.17430249E-01  7.71917390E+00
  5    5    4      Br   35  --   2.96252088E+02  3.69738258E+01  2.28665948E+00  7.73546570E+00
  6    6    3      Br   35  --   2.54381880E+02  3.53657043E+01 -1.17430250E-01  7.71917390E+00
  7    7    4      Br   35  --   2.96252088E+02  3.69738258E+01  2.28665948E+00  7.73546570E+00
  8    8    5      Br   35  --   2.85423817E+02  3.54090099E+01  6.84829851E+00  7.72431283E+00
  9    9    5      Br   35  --   2.85423817E+02  3.54090099E+01  6.84829851E+00  7.72431283E+00
  10   10   2      Br   35  --   2.58256391E+02  3.58548207E+01 -7.41769546E+00  7.71020655E+00
  11   11   6      Lu   71  --   9.58822755E+01  6.71146547E+01  1.63291464E+00  2.29708260E+01
  12   12   6      Lu   71  --   9.58822755E+01  6.71146547E+01  1.63291464E+00  2.29708260E+01
------------------------------------------------------------------------------------------------
  Sum                            2.68566159E+03  4.56898218E+02 -9.97468774E-12  1.24000000E+02
```

critic2 took 7.4 s, reading the grids included, with 16 threads (AMD EPYC).

The basins hold 124.000 of the cell's 124 valence electrons, and fill 397.97 of its 397.97 Å³. An atom's charge is the valence count that the calculation gives it, less the electrons N in its basin. Its radius is that of a sphere of the basin's volume.

| Site | Atoms | Fractional position | Valence | N | Charge (e) | Volume (Å³) | Radius (Å) |
| --- | --- | --- | --- | --- | --- | --- | --- |
| K | 2 | 0.732 0.378 0.134 | 9 | 8.140 | +0.860 | 22.62 | 1.75 |
| Lu | 2 | 0.341 0.105 0.630 | 25 | 22.971 | +2.029 | 14.21 | 1.50 |
| Br1 | 2 | 0.576 0.883 0.654 | 7 | 7.710 | -0.710 | 38.27 | 2.09 |
| Br2 | 2 | 0.942 0.727 0.465 | 7 | 7.719 | -0.719 | 37.70 | 2.08 |
| Br3 | 2 | 0.700 0.467 0.792 | 7 | 7.736 | -0.736 | 43.90 | 2.19 |
| Br4 | 2 | 0.773 0.951 0.117 | 7 | 7.724 | -0.724 | 42.30 | 2.16 |

For an error bar the charges were found again in r²SCAN with lighter settings: 500 eV, a 2×2×1 mesh, a grid of 96×108×128 points and no rVV10.

```
* Integrated atomic properties
# Integrable properties 1 to 4
# Id   cp   ncp   Name  Z   mult     Volume            Pop             Lap          electrons
  1    1    1      K    19  --   1.52789552E+02  1.81171309E+01  9.12615424E-01  8.13796412E+00
  2    2    1      K    19  --   1.52789552E+02  1.81171309E+01  9.12615424E-01  8.13796412E+00
  3    3    2      Br   35  --   2.58037818E+02  3.44390631E+01  7.97463756E-01  7.71187166E+00
  4    4    3      Br   35  --   2.54393352E+02  3.42554301E+01 -1.10278304E-01  7.71991226E+00
  5    5    4      Br   35  --   2.96373684E+02  3.43972948E+01 -1.55305288E+00  7.73574491E+00
  6    6    3      Br   35  --   2.54393352E+02  3.42554301E+01 -1.10278304E-01  7.71991226E+00
  7    7    4      Br   35  --   2.96373684E+02  3.43972948E+01 -1.55305288E+00  7.73574491E+00
  8    8    5      Br   35  --   2.85345523E+02  3.45616382E+01  1.13115494E-01  7.72884207E+00
  9    9    5      Br   35  --   2.85345523E+02  3.45616382E+01  1.13115494E-01  7.72884207E+00
  10   10   2      Br   35  --   2.58037818E+02  3.44390631E+01  7.97463756E-01  7.71187166E+00
  11   11   6      Lu   71  --   9.58908650E+01  6.47031417E+01 -1.59863487E-01  2.29656649E+01
  12   12   6      Lu   71  --   9.58908650E+01  6.47031417E+01 -1.59863487E-01  2.29656649E+01
------------------------------------------------------------------------------------------------
  Sum                            2.68566159E+03  4.40947398E+02  1.15974452E-11  1.24000000E+02
```

critic2 took 3.2 s, reading the grids included, with 16 threads (Intel(R) Xeon(R) Processor).

Then they were found with those settings in the hybrid HSE06.

```
       N       E                     dE             d eps       ncg     rms          rms(c)
DAV:   1    -0.591762108610E+02   -0.59176E+02   -0.18740E+00   945   0.372E+01    0.202E+00
DAV:   2    -0.592321281422E+02   -0.55917E-01   -0.56080E-01   900   0.378E+00    0.156E+00
DAV:   3    -0.592283194349E+02    0.38087E-02   -0.23641E-02  1125   0.114E+00    0.111E+00
DAV:   4    -0.592249726093E+02    0.33468E-02   -0.35239E-03   885   0.524E-01    0.801E-01
DAV:   5    -0.592233554399E+02    0.16172E-02   -0.10684E-03   675   0.287E-01    0.582E-01
DAV:   6    -0.592225466494E+02    0.80879E-03   -0.54421E-04   540   0.169E-01    0.426E-01
DAV:   7    -0.592221438051E+02    0.40284E-03   -0.41428E-04   570   0.146E-01    0.312E-01
DAV:   8    -0.592219516490E+02    0.19216E-03   -0.31747E-04   555   0.121E-01    0.228E-01
DAV:   9    -0.592218609449E+02    0.90704E-04   -0.16849E-04   480   0.112E-01    0.167E-01
DAV:  10    -0.592218210793E+02    0.39866E-04   -0.14574E-04   480   0.103E-01    0.122E-01
DAV:  11    -0.592218072850E+02    0.13794E-04   -0.12091E-04   480   0.989E-02    0.880E-02
DAV:  12    -0.592218062818E+02    0.10033E-05   -0.10639E-04   480   0.874E-02    0.634E-02
DAV:  13    -0.592218110725E+02   -0.47907E-05   -0.91242E-05   480   0.828E-02    0.449E-02
DAV:  14    -0.592218179789E+02   -0.69064E-05   -0.79217E-05   480   0.721E-02
   1 F= -.59221818E+02 E0= -.59221818E+02  d E =-.239529E-51
```

```
* Integrated atomic properties
# Integrable properties 1 to 4
# Id   cp   ncp   Name  Z   mult     Volume            Pop             Lap          electrons
  1    1    1      K    19  --   1.53030373E+02  1.81184944E+01  1.03725985E+00  8.13911772E+00
  2    2    1      K    19  --   1.53030367E+02  1.81184951E+01  1.03701946E+00  8.13911777E+00
  3    3    2      Br   35  --   2.58134331E+02  3.44436378E+01  1.06955467E+00  7.71664374E+00
  4    4    3      Br   35  --   2.54433331E+02  3.42595806E+01 -1.05675366E-01  7.72434685E+00
  5    5    4      Br   35  --   2.96394854E+02  3.44024696E+01 -1.49269639E+00  7.74073433E+00
  6    6    3      Br   35  --   2.54433362E+02  3.42595810E+01 -1.05660077E-01  7.72434689E+00
  7    7    4      Br   35  --   2.96394561E+02  3.44024679E+01 -1.49268488E+00  7.74073116E+00
  8    8    5      Br   35  --   2.85417281E+02  3.45666280E+01 -2.24518649E-01  7.73349779E+00
  9    9    5      Br   35  --   2.85417730E+02  3.45666328E+01 -2.24328279E-01  7.73350255E+00
  10   10   2      Br   35  --   2.58134292E+02  3.44436349E+01  1.06976760E+00  7.71664476E+00
  11   11   6      Lu   71  --   9.54203372E+01  6.46834329E+01 -2.84010213E-01  2.29456517E+01
  12   12   6      Lu   71  --   9.54207706E+01  6.46835110E+01 -2.84027730E-01  2.29456646E+01
------------------------------------------------------------------------------------------------
  Sum                            2.68566159E+03  4.40948566E+02  1.14940835E-11  1.24000000E+02
```

The error bar is the root of the sum of the squares of the two changes in each element's mean. It covers the settings and the choice between these two functionals, and not the choice of how to divide space.

| Element | First run (e) | Lighter settings (e) | HSE06 (e) | ± |
| --- | --- | --- | --- | --- |
| K | +0.860 | +0.862 | +0.861 | 0.002 |
| Lu | +2.029 | +2.034 | +2.054 | 0.021 |
| Br | -0.722 | -0.724 | -0.729 | 0.005 |

Hirshfeld's rule divides space otherwise. It shares the density at each point among the atoms in proportion to their free, neutral densities, and usually gives smaller charges. Here it was applied to the smooth valence density of the first run.

```
* Integrated atomic properties
# Integrable properties 1 to 4
# Id   cp   ncp   Name  Z   mult     Volume            Pop             Lap          electrons
  1    1    1      K    19  --   2.66451867E+02  1.83964614E+01  1.54162429E+00  8.79095023E+00
  2    2    1      K    19  --   2.66451867E+02  1.83964614E+01  1.54162429E+00  8.79095023E+00
  3    3    2      Br   35  --   2.03440462E+02  3.52473033E+01 -1.11141656E+00  7.12679919E+00
  4    4    3      Br   35  --   2.01021608E+02  3.47569741E+01 -1.13159412E+00  7.13410847E+00
  5    5    4      Br   35  --   2.22703764E+02  3.64161546E+01 -1.06689657E+00  7.19743403E+00
  6    6    3      Br   35  --   2.01021608E+02  3.47569741E+01 -1.13159412E+00  7.13410847E+00
  7    7    4      Br   35  --   2.22703764E+02  3.64161546E+01 -1.06689657E+00  7.19743403E+00
  8    8    5      Br   35  --   2.21981696E+02  3.48693194E+01 -1.00045939E+00  7.20419148E+00
  9    9    5      Br   35  --   2.21981696E+02  3.48693194E+01 -1.00045939E+00  7.20419148E+00
  10   10   2      Br   35  --   2.03440462E+02  3.52473033E+01 -1.11141656E+00  7.12679919E+00
  11   11   6      Lu   71  --   2.27231398E+02  6.87628963E+01  2.76874236E+00  2.45465166E+01
  12   12   6      Lu   71  --   2.27231398E+02  6.87628963E+01  2.76874236E+00  2.45465166E+01
------------------------------------------------------------------------------------------------
  Sum                            2.68566159E+03  4.56898218E+02  2.56916266E-10  1.24000000E+02
```

critic2 took 19.8 s, reading the grids included, with 16 threads (AMD EPYC).

| Element | Valence | Mean N | Hirshfeld charge (e) | Bader charge (e) |
| --- | --- | --- | --- | --- |
| K | 9 | 8.791 | +0.209 | +0.860 |
| Lu | 25 | 24.547 | +0.453 | +2.029 |
| Br | 7 | 7.166 | -0.166 | -0.722 |

The nominal charges are oxidation states that were assumed with the composition, and not calculated, so they need not be this structure's. Against them the mean Bader charges are K +0.86 for +1 (86%), Lu +2.03 for +3 (68%) and Br -0.72 for -1 (72%).

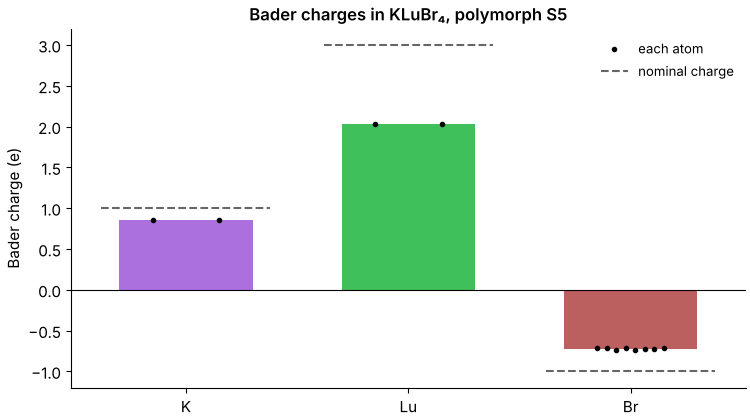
The Bader charge of each atom (dots) and each element's mean (bars), with the assumed nominal charges (dashed).

Neighbours are pairs with no third atom in the sphere that they span, and within 1.2 times either atom's nearest distance, with each distance scaled by the two covalent radii. A contact with under a fifth of the density of the densest one between the same elements is left out, as is one whose line dips twice. Along each pair's straight line the density of all electrons was interpolated, and its least value found. That lies close to the bond critical point of an unbent bond. It is low where closed shells touch, and higher where electrons are shared. Its place divides the distance into two radii.

| Pair | Distance (Å) | In the cell | Least density (e/Å³) | First radius (Å) | Second radius (Å) |
| --- | --- | --- | --- | --- | --- |
| Lu–Br4 | 2.665 | 2 | 0.368 | 1.23 | 1.44 |
| Lu–Br3 | 2.674 | 2 | 0.357 | 1.26 | 1.42 |
| Lu–Br1 | 2.736 | 2 | 0.315 | 1.26 | 1.48 |
| Lu–Br2 | 2.755 | 2 | 0.301 | 1.29 | 1.46 |
| Lu–Br1 | 2.816 | 2 | 0.263 | 1.30 | 1.52 |
| Lu–Br2 | 2.840 | 2 | 0.249 | 1.31 | 1.53 |
| K–Br4 | 3.268 | 2 | 0.077 | 1.47 | 1.80 |
| K–Br2 | 3.273 | 2 | 0.072 | 1.51 | 1.77 |
| K–Br3 | 3.310 | 2 | 0.071 | 1.49 | 1.82 |
| K–Br4 | 3.328 | 2 | 0.067 | 1.50 | 1.83 |
| K–Br3 | 3.363 | 2 | 0.060 | 1.55 | 1.82 |
| K–Br1 | 3.410 | 2 | 0.052 | 1.57 | 1.84 |
| K–Br3 | 3.706 | 2 | 0.032 | 1.67 | 2.04 |

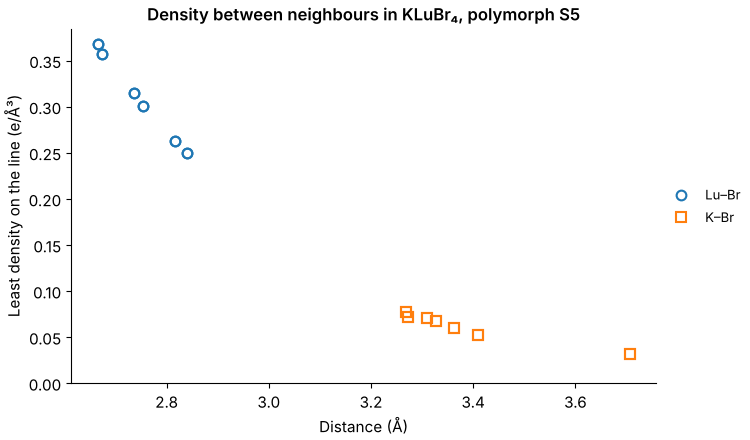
The least electron density on the straight line between each pair of neighbours, against their distance.

This is the density in e/Å³ along the densest contact of each pair of elements, against the share of the way from the first atom to the second.

| Share | Lu–Br, 2.66 Å | K–Br, 3.27 Å |
| --- | --- | --- |
| 0.15 | 28 | 3.91 |
| 0.20 | 9.02 | 2.31 |
| 0.25 | 4.02 | 1.09 |
| 0.30 | 1.84 | 0.471 |
| 0.35 | 0.881 | 0.204 |
| 0.40 | 0.496 | 0.103 |
| 0.45 | 0.373 | 0.0769 |
| 0.50 | 0.387 | 0.091 |
| 0.55 | 0.478 | 0.139 |
| 0.60 | 0.642 | 0.233 |
| 0.65 | 0.888 | 0.397 |
| 0.70 | 1.23 | 0.674 |
| 0.75 | 1.81 | 1.11 |
| 0.80 | 3.83 | 1.89 |
| 0.85 | 15.5 | 5.66 |

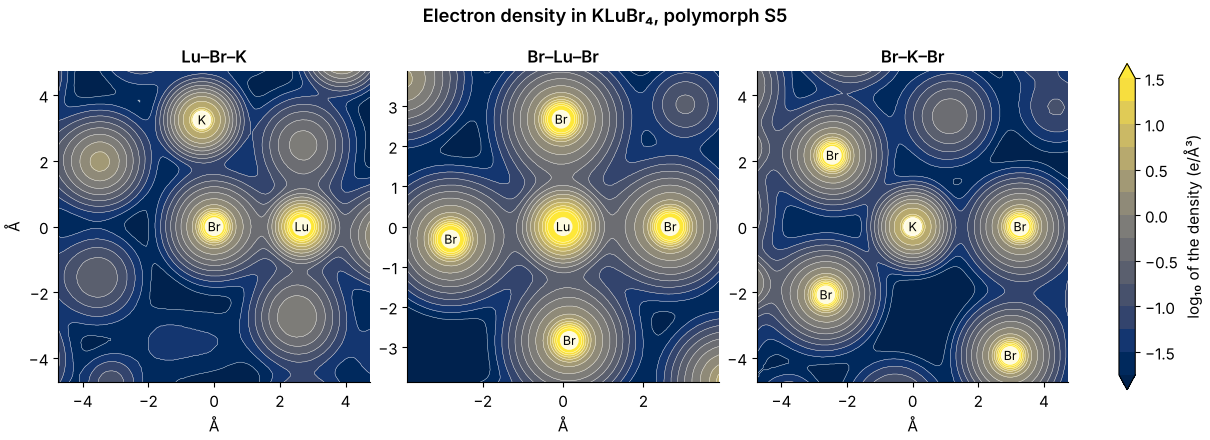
The density of all electrons in planes through Lu–Br–K, Br–Lu–Br and Br–K–Br, with contours a quarter of a decade apart. Atoms within 0.35 Å of a plane are labelled.

The electron localisation function, ELF, is near 1 where electrons pair, 0.5 in a uniform gas, and near 0 between closed shells. It was found from the smooth valence orbitals on a grid of 40×48×56 points, so it is only qualitative near a nucleus, and means nothing inside the cores. These are its values along the same lines.

| Share | Lu–Br | K–Br |
| --- | --- | --- |
| 0.25 | 0.66 | 0.85 |
| 0.30 | 0.54 | 0.72 |
| 0.35 | 0.35 | 0.34 |
| 0.40 | 0.20 | 0.06 |
| 0.45 | 0.18 | 0.03 |
| 0.50 | 0.38 | 0.13 |
| 0.55 | 0.67 | 0.50 |
| 0.60 | 0.81 | 0.77 |
| 0.65 | 0.85 | 0.85 |
| 0.70 | 0.86 | 0.88 |
| 0.75 | 0.83 | 0.89 |

| Pair | Mean ELF where the density is least |
| --- | --- |
| Lu–Br | 0.18 |
| K–Br | 0.03 |

Its maxima above 0.6 that lie over 0.45 Å from every nucleus mark bonding pairs, lone pairs, or the closed outer shell of an anion or a cation. One this close to a heavy atom can lie inside its core. In a void with almost no density the function is unreliable. Those over 0.5 Å beyond the nearest atom's covalent radius aren't listed. This is the highest beside each site.

| Nearest site | ELF | Fractional position | Distance (Å) | Next nearest | Its distance (Å) |
| --- | --- | --- | --- | --- | --- |
| Br2 | 0.91 | 0.100 0.354 0.482 | 0.84 | Lu | 3.21 |
| Br1 | 0.91 | 0.700 0.938 0.732 | 0.85 | Br4 | 3.18 |
| Br4 | 0.90 | 0.900 0.979 0.107 | 0.82 | Lu | 3.22 |
| Br3 | 0.90 | 0.250 0.438 0.250 | 0.85 | Lu | 3.20 |
| K | 0.88 | 0.275 0.688 0.929 | 0.68 | Br4 | 2.95 |
| Lu | 0.70 | 0.400 0.083 0.661 | 0.53 | Br1 | 2.28 |

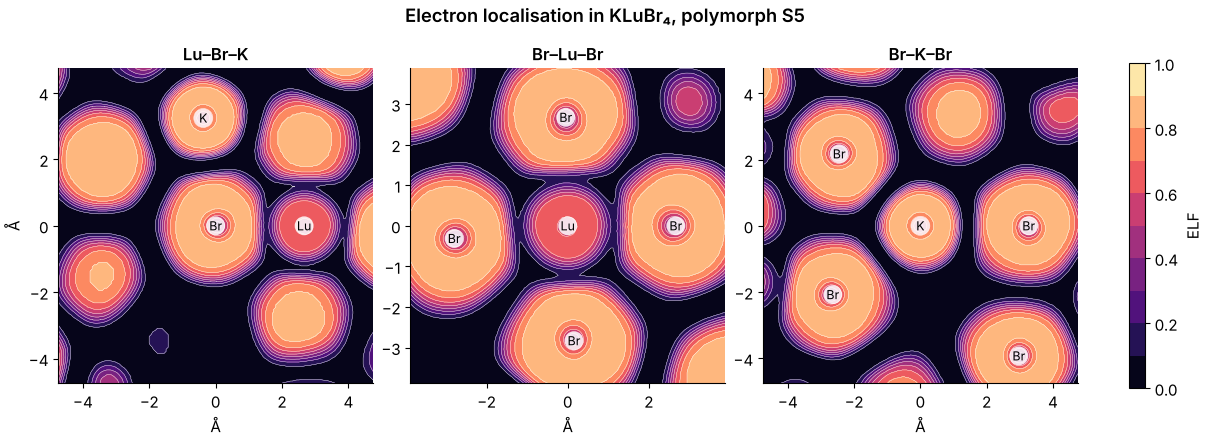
The electron localisation function of the valence electrons in planes through Lu–Br–K, Br–Lu–Br and Br–K–Br. Atoms within 0.35 Å of a plane are labelled, and values inside their cores mean nothing. Any specks or ragged edges where the density is low are numerical noise.

VASP averages an electron's electrostatic energy in the smooth density over a small sphere round each nucleus. Between atoms of one element, a lower energy tends to bind the core electrons more tightly. It isn't a core level, which also feels exchange and correlation, and the true shape of the atom's own shells inside its sphere. So calculated core levels can split by more or less. These are VASP's values in eV, with the atoms in order of atomic number.

```
 average (electrostatic) potential at core
       1 -85.1705       2 -85.1705       3 -69.3849       4 -69.4250       5 -68.8936
       6 -69.4250       7 -68.8936       8 -68.7252       9 -68.7252      10 -69.3849
      11 -42.6316      12 -42.6316
```

| Site | Energy at the core (eV) | Below the element's mean (eV) | Madelung potential of the Bader charges (V) | Of the nominal charges (V) |
| --- | --- | --- | --- | --- |
| K | -85.171 | 0.00 | -6.69 | -8.42 |
| Lu | -42.632 | 0.00 | -13.73 | -19.80 |
| Br1 | -69.385 | +0.28 | +6.96 | +10.20 |
| Br2 | -69.425 | +0.32 | +7.20 | +10.46 |
| Br3 | -68.894 | -0.21 | +5.92 | +7.98 |
| Br4 | -68.725 | -0.38 | +5.52 | +7.50 |

The Madelung potentials are Ewald sums over point charges at the other nuclei. A higher one binds electrons more tightly, but it leaves out the atom's own charge and the shapes of its neighbours, so it need not follow small shifts. Their energy, E = ½ Σ qV, is -4.34 eV per atom with the Bader charges and -8.66 with the nominal ones.

## Thermal expansion and heat capacity of polymorph S5

The phonons here are calculated in the learned interatomic potential that was used for the structure search.

A harmonic crystal doesn't expand. A real one does because its frequencies change with strain, so that straining it can lower the phonons' free energy at the cost of some elastic energy. Two routes are taken. The first expands to first order about the static structure, which gives every direction. The second finds the least of the free energy over several volumes, which also gives the bulk modulus against temperature, but it keeps the static shape of the cell at each volume. Neither includes the change of frequency that the phonons' own amplitudes bring.

### Polymorph S5

The structure (P-1, 12 atoms) was taken from DFT and relaxed again in the learned potential, since phonons need a structure at rest in the forces that are used. Its volume went from 33.164 to 33.153 Å³ per atom, a change of 0.0%, and the furthest that an atom moved within the cell was 0.026 Å. The conventional cell is then a = 6.714, b = 7.568 and c = 9.229 Å, with α = 99.1°, β = 103.3° and γ = 114.5°.

The force constants come from moving each of the 12 atoms of the primitive cell by ±0.02 Å along three axes, in a supercell of 156 atoms whose shortest repeat is 18.3 Å. On a mesh of 14×12×8 wave vectors, which avoids Γ, the frequencies reach 6.26 THz and average 3.03 THz. As interpolated, the lowest is imaginary, at 0.58i THz, and the 0.26% of the modes that are imaginary or under 0.1 THz are left out of every sum.

The softest interpolated modes were calculated again in supercells that hold their wave vectors, which are given in the conventional cell's reciprocal axes.

| q | Atoms in the supercell | Lowest mode as interpolated (THz) | Calculated directly (THz) |
| --- | --- | --- | --- |
| (0, 1/2, 1/2) | 24 | 0.60i | 0.41 |

The mesh's modes are spread as follows, per atom of the crystal. Each mode is divided among the elements by their shares of its kinetic energy.

| Frequency (THz) | All | K | Br | Lu |
| --- | --- | --- | --- | --- |
| 0.00 to 0.21 | 0.0048 | 0.0004 | 0.0029 | 0.0016 |
| 0.21 to 0.42 | 0.0218 | 0.0019 | 0.0132 | 0.0067 |
| 0.42 to 0.63 | 0.0805 | 0.0087 | 0.0498 | 0.0219 |
| 0.63 to 0.83 | 0.0882 | 0.0076 | 0.0557 | 0.0249 |
| 0.83 to 1.04 | 0.0934 | 0.0060 | 0.0590 | 0.0284 |
| 1.04 to 1.25 | 0.0785 | 0.0078 | 0.0530 | 0.0177 |
| 1.25 to 1.46 | 0.1210 | 0.0140 | 0.0920 | 0.0150 |
| 1.46 to 1.67 | 0.2077 | 0.0203 | 0.1602 | 0.0272 |
| 1.67 to 1.88 | 0.1891 | 0.0179 | 0.1463 | 0.0249 |
| 1.88 to 2.09 | 0.1587 | 0.0144 | 0.1169 | 0.0275 |
| 2.09 to 2.29 | 0.1323 | 0.0145 | 0.0916 | 0.0262 |
| 2.29 to 2.50 | 0.1566 | 0.0229 | 0.1064 | 0.0273 |
| 2.50 to 2.71 | 0.1323 | 0.0182 | 0.0870 | 0.0271 |
| 2.71 to 2.92 | 0.0864 | 0.0356 | 0.0436 | 0.0073 |
| 2.92 to 3.13 | 0.1155 | 0.0640 | 0.0457 | 0.0057 |
| 3.13 to 3.34 | 0.1312 | 0.0868 | 0.0418 | 0.0027 |
| 3.34 to 3.55 | 0.0286 | 0.0195 | 0.0087 | 0.0005 |
| 3.55 to 3.75 | 0.1388 | 0.0723 | 0.0623 | 0.0042 |
| 3.75 to 3.96 | 0.0387 | 0.0163 | 0.0211 | 0.0013 |
| 3.96 to 4.17 | 0.2201 | 0.0262 | 0.1877 | 0.0061 |
| 4.17 to 4.38 | 0.1024 | 0.0125 | 0.0858 | 0.0041 |
| 4.59 to 4.80 | 0.0506 | 0.0018 | 0.0448 | 0.0039 |
| 4.80 to 5.01 | 0.1079 | 0.0035 | 0.0866 | 0.0178 |
| 5.01 to 5.21 | 0.1385 | 0.0019 | 0.1030 | 0.0337 |
| 5.21 to 5.42 | 0.0812 | 0.0006 | 0.0540 | 0.0266 |
| 5.42 to 5.63 | 0.1124 | 0.0012 | 0.0707 | 0.0405 |
| 5.63 to 5.84 | 0.0838 | 0.0009 | 0.0526 | 0.0304 |
| 5.84 to 6.05 | 0.0758 | 0.0014 | 0.0447 | 0.0297 |
| 6.05 to 6.26 | 0.0165 | 0.0004 | 0.0092 | 0.0070 |

#### Heat capacity and entropy

With x = hν/kT, a mode adds k·x²eˣ/(eˣ − 1)² to the heat capacity, k[x/(eˣ − 1) − ln(1 − e⁻ˣ)] to the entropy, and hν/2 + kT ln(1 − e⁻ˣ) to the free energy. These are averaged over the mesh, and given per atom. The mean square frequency is 11.71 THz², which corresponds to a Debye temperature of (h/k)·√(5⟨ν²⟩/3) = 212 K.

| T (K) | Free energy (meV) | Energy (meV) | Entropy (k) | Cv (k) | Cv (J/(g K)) |
| --- | --- | --- | --- | --- | --- |
| 0 | 18.82 | 18.82 | 0.0000 | 0.0000 | 0.0000 |
| 30 | 18.29 | 19.80 | 0.5838 | 0.9534 | 0.0891 |
| 40 | 17.65 | 20.78 | 0.9098 | 1.3209 | 0.1235 |
| 50 | 16.72 | 22.06 | 1.2387 | 1.6285 | 0.1522 |
| 75 | 13.20 | 26.19 | 2.0092 | 2.1569 | 0.2016 |
| 100 | 8.14 | 31.18 | 2.6740 | 2.4504 | 0.2291 |
| 125 | 1.75 | 36.66 | 3.2406 | 2.6191 | 0.2448 |
| 150 | −5.77 | 42.42 | 3.7279 | 2.7220 | 0.2544 |
| 200 | −23.62 | 54.42 | 4.5283 | 2.8334 | 0.2649 |
| 250 | −44.56 | 66.76 | 5.1671 | 2.8885 | 0.2700 |
| 300 | −67.99 | 79.28 | 5.6967 | 2.9194 | 0.2729 |
| 350 | −93.54 | 91.90 | 6.1483 | 2.9384 | 0.2747 |
| 400 | −120.89 | 104.59 | 6.5415 | 2.9508 | 0.2758 |
| 450 | −149.84 | 117.32 | 6.8896 | 2.9594 | 0.2766 |
| 500 | −180.21 | 130.09 | 7.2017 | 2.9656 | 0.2772 |
| 600 | −244.67 | 155.68 | 7.7432 | 2.9737 | 0.2780 |
| 700 | −313.43 | 181.33 | 8.2020 | 2.9786 | 0.2784 |
| 800 | −385.86 | 207.01 | 8.6000 | 2.9818 | 0.2787 |
| 900 | −461.51 | 232.72 | 8.9513 | 2.9840 | 0.2789 |
| 1000 | −540.03 | 258.44 | 9.2658 | 2.9856 | 0.2791 |

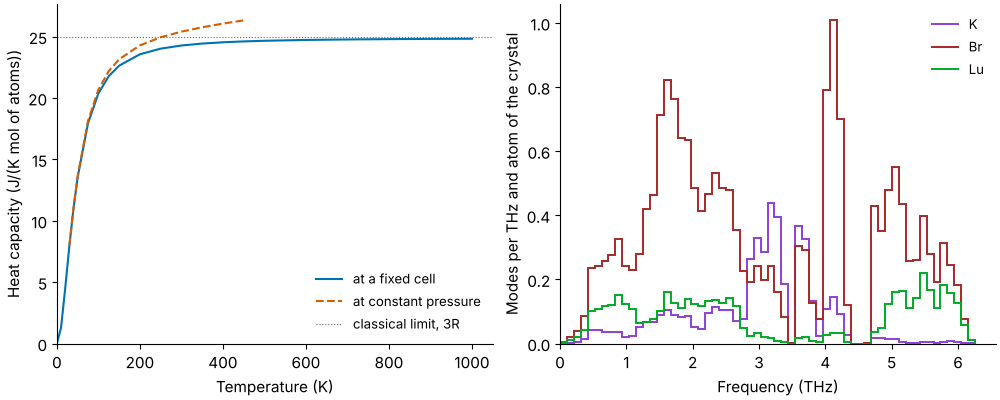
The lattice's heat capacity in S5 (left), and the density of the phonons from which it comes, divided among the elements by their shares of each mode's kinetic energy (right). The curve at constant pressure ends before the strain from warming passes 1.7% in the mean or 3% in one direction.

#### Stiffness

The cell was strained by ±0.6% in each of the six Voigt directions, with shears as engineering strains, and its atoms were relaxed each time. x, y and z are the Cartesian axes in which the conventional cell's unit vectors are a = (1.000, 0.000, 0.000), b = (−0.414, 0.910, 0.000), c = (−0.231, −0.279, 0.932). Stresses are in GPa, and positive in tension.

| Strain | xx | yy | zz | yz | xz | xy | Energy (meV/atom) | Largest shift (Å) |
| --- | --- | --- | --- | --- | --- | --- | --- | --- |
| +xx | 0.165 | 0.045 | 0.059 | 0.011 | 0.013 | 0.013 | 0.103 | 0.010 |
| −xx | −0.175 | −0.050 | −0.063 | −0.011 | −0.013 | −0.012 | 0.108 | 0.010 |
| +yy | 0.045 | 0.078 | 0.057 | 0.006 | −0.001 | −0.001 | 0.050 | 0.013 |
| −yy | −0.049 | −0.087 | −0.060 | −0.005 | 0.001 | 0.003 | 0.054 | 0.013 |
| +zz | 0.059 | 0.056 | 0.140 | 0.026 | 0.004 | 0.011 | 0.088 | 0.016 |
| −zz | −0.063 | −0.060 | −0.148 | −0.026 | −0.004 | −0.012 | 0.091 | 0.016 |
| +yz | 0.010 | 0.004 | 0.025 | 0.048 | 0.010 | −0.001 | 0.030 | 0.009 |
| −yz | −0.012 | −0.006 | −0.027 | −0.047 | −0.010 | 0.001 | 0.029 | 0.009 |
| +xz | 0.012 | −0.001 | 0.004 | 0.010 | 0.048 | 0.005 | 0.030 | 0.009 |
| −xz | −0.014 | 0.000 | −0.004 | −0.010 | −0.048 | −0.006 | 0.030 | 0.009 |
| +xy | 0.012 | −0.003 | 0.010 | −0.001 | 0.006 | 0.033 | 0.021 | 0.009 |
| −xy | −0.013 | 0.001 | −0.011 | 0.001 | −0.006 | −0.033 | 0.020 | 0.009 |

Each column of the stiffness is the difference between two such stresses over 0.012. So C₁₁ = (0.165 − (−0.175))/0.012 = 28.3 GPa. Making the matrix symmetric and giving it the relaxed structure's symmetry changes no entry by more than 0.1 GPa.

| C (GPa) | xx | yy | zz | yz | xz | xy |
| --- | --- | --- | --- | --- | --- | --- |
| xx | 28.3 | 7.9 | 10.1 | 1.9 | 2.2 | 2.1 |
| yy | 7.9 | 13.7 | 9.8 | 0.9 | −0.2 | −0.3 |
| zz | 10.1 | 9.8 | 24.0 | 4.3 | 0.7 | 1.8 |
| yz | 1.9 | 0.9 | 4.3 | 7.9 | 1.6 | −0.2 |
| xz | 2.2 | −0.2 | 0.7 | 1.6 | 8.0 | 0.9 |
| xy | 2.1 | −0.3 | 1.8 | −0.2 | 0.9 | 5.6 |

Its least eigenvalue is 4.1 GPa, so it resists every strain. Its inverse is the compliance S, and one over the sum of S's upper left nine entries is the static bulk modulus under even pressure, 11.6 GPa.

#### Grüneisen parameters

The force constants were calculated again in each of the twelve strained cells. A mode with eigenvector e and angular frequency ω then has γᵢ = −⟨e|∂D/∂εᵢ|e⟩/(2ω²) = −∂ln ω/∂εᵢ, where D is the dynamical matrix, and its volume parameter is the mean of γ along x, y and z. The optical modes at Γ are these. Modes within 0.005 THz share their mean. No separate long-range electric term is added to the phonons, so the splitting of longitudinal from transverse optical modes is missing at Γ and rough near it.

| Mode | THz | Mostly | γ xx | γ yy | γ zz | γ volume |
| --- | --- | --- | --- | --- | --- | --- |
| 4 | 1.09 | Br 73% | 0.76 | 1.70 | 1.96 | 1.48 |
| 5 | 1.31 | Br 86% | 3.29 | 1.54 | 2.39 | 2.41 |
| 6 | 1.49 | Br 92% | 3.04 | 0.58 | 1.07 | 1.56 |
| 7 | 1.60 | Br 72% | 1.71 | 0.79 | 0.17 | 0.89 |
| 8 | 1.61 | Br 87% | 3.50 | 1.49 | 1.90 | 2.30 |
| 9 | 1.67 | Br 76% | 1.36 | 0.81 | 0.68 | 0.95 |
| 10 | 1.75 | Br 74% | 1.77 | 0.75 | 1.83 | 1.45 |
| 11 | 1.82 | Br 68% | 0.59 | 1.54 | 0.62 | 0.92 |
| 12 | 1.87 | Br 58% | 0.64 | 0.75 | 0.62 | 0.67 |
| 13 | 1.96 | Br 66% | 0.43 | 0.67 | 0.82 | 0.64 |
| 14 | 2.21 | Br 68% | 1.87 | 0.86 | 0.88 | 1.20 |
| 15 | 2.41 | Br 48% | 1.01 | 1.03 | 0.40 | 0.81 |
| 16 | 2.46 | Br 74% | 1.38 | 0.83 | 0.44 | 0.88 |
| 17 | 2.66 | Br 58% | 2.26 | 1.17 | 1.20 | 1.55 |
| 18 | 2.71 | Br 53% | 0.54 | 0.54 | 0.38 | 0.48 |
| 19 | 2.81 | Br 73% | 0.52 | 1.22 | 1.80 | 1.18 |
| 20 | 3.05 | K 71% | 2.04 | 1.40 | 2.54 | 1.99 |
| 21 | 3.08 | Br 58% | 1.24 | 1.11 | 1.40 | 1.25 |
| 22 | 3.18 | K 76% | 1.76 | 1.62 | 2.60 | 1.99 |
| 23 | 3.63 | K 61% | 1.42 | 1.30 | 2.59 | 1.77 |
| 24 | 3.68 | K 55% | 1.29 | 1.30 | 2.30 | 1.63 |
| 25 | 3.94 | Br 68% | 0.83 | 0.96 | 1.97 | 1.26 |
| 26 | 4.03 | Br 95% | 0.73 | 0.42 | 0.78 | 0.65 |
| 27 | 4.09 | Br 80% | 0.66 | 0.85 | 1.69 | 1.06 |
| 28 | 4.13 | Br 92% | 0.96 | 0.52 | 0.57 | 0.69 |
| 29 | 4.75 | Br 93% | 0.61 | 0.62 | 0.43 | 0.55 |
| 30 | 4.96 | Br 78% | 1.05 | 0.35 | 0.21 | 0.54 |
| 31 | 4.99 | Br 72% | 0.75 | 0.35 | 0.45 | 0.52 |
| 32 | 5.22 | Br 71% | 0.98 | 0.19 | 0.50 | 0.56 |
| 33 | 5.39 | Br 69% | 0.37 | 0.46 | 0.57 | 0.47 |
| 34 | 5.43 | Br 62% | 0.62 | 0.48 | 0.45 | 0.52 |
| 35 | 5.55 | Br 59% | 0.57 | 0.01 | 0.46 | 0.35 |
| 36 | 5.81 | Br 68% | 0.44 | 0.20 | 0.43 | 0.36 |

Over the whole mesh, with the branches numbered by frequency at each wave vector:

| Branch | Range (THz) | Mean γ | Its standard deviation | Heat capacity at 300 K (k) | Mostly |
| --- | --- | --- | --- | --- | --- |
| 1 | 0.58i to 0.75 | 3.91 | 3.34 | 0.907 | Br 61% |
| 2 | 0.11 to 0.88 | 2.90 | 1.69 | 0.999 | Br 63% |
| 3 | 0.17 to 1.06 | 2.51 | 0.83 | 0.999 | Br 63% |
| 4 | 0.81 to 1.23 | 1.94 | 0.47 | 0.998 | Br 63% |
| 5 | 1.06 to 1.39 | 1.79 | 0.30 | 0.997 | Br 74% |
| 6 | 1.25 to 1.51 | 1.47 | 0.33 | 0.996 | Br 77% |
| 7 | 1.43 to 1.61 | 1.47 | 0.37 | 0.995 | Br 79% |
| 8 | 1.52 to 1.70 | 1.28 | 0.39 | 0.995 | Br 76% |
| 9 | 1.58 to 1.77 | 1.27 | 0.31 | 0.994 | Br 77% |
| 10 | 1.66 to 1.89 | 1.52 | 0.40 | 0.993 | Br 78% |
| 11 | 1.72 to 2.00 | 1.28 | 0.36 | 0.993 | Br 76% |
| 12 | 1.81 to 2.10 | 1.05 | 0.28 | 0.992 | Br 74% |
| 13 | 1.90 to 2.22 | 0.90 | 0.23 | 0.991 | Br 74% |
| 14 | 2.01 to 2.36 | 0.94 | 0.22 | 0.990 | Br 68% |
| 15 | 2.20 to 2.48 | 1.02 | 0.20 | 0.988 | Br 66% |
| 16 | 2.29 to 2.55 | 0.95 | 0.21 | 0.988 | Br 68% |
| 17 | 2.44 to 2.68 | 1.00 | 0.26 | 0.986 | Br 67% |
| 18 | 2.48 to 2.83 | 0.90 | 0.19 | 0.985 | Br 67% |
| 19 | 2.74 to 3.06 | 1.89 | 0.47 | 0.982 | K 55% |
| 20 | 2.84 to 3.20 | 1.60 | 0.41 | 0.981 | K 53% |
| 21 | 3.07 to 3.32 | 1.36 | 0.41 | 0.979 | K 65% |
| 22 | 3.16 to 3.45 | 1.57 | 0.49 | 0.977 | K 70% |
| 23 | 3.57 to 3.70 | 1.52 | 0.19 | 0.972 | K 52% |
| 24 | 3.63 to 3.82 | 1.43 | 0.23 | 0.971 | K 51% |
| 25 | 3.94 to 4.09 | 0.89 | 0.19 | 0.966 | Br 84% |
| 26 | 3.96 to 4.14 | 0.83 | 0.19 | 0.965 | Br 87% |
| 27 | 4.08 to 4.26 | 0.94 | 0.17 | 0.964 | Br 82% |
| 28 | 4.13 to 4.32 | 0.87 | 0.19 | 0.963 | Br 85% |
| 29 | 4.69 to 4.93 | 0.53 | 0.06 | 0.953 | Br 87% |
| 30 | 4.85 to 5.08 | 0.49 | 0.05 | 0.949 | Br 79% |
| 31 | 4.98 to 5.17 | 0.54 | 0.03 | 0.947 | Br 75% |
| 32 | 5.10 to 5.35 | 0.55 | 0.02 | 0.944 | Br 71% |
| 33 | 5.28 to 5.61 | 0.45 | 0.05 | 0.940 | Br 64% |
| 34 | 5.40 to 5.72 | 0.43 | 0.05 | 0.937 | Br 62% |
| 35 | 5.56 to 6.00 | 0.38 | 0.04 | 0.932 | Br 62% |
| 36 | 5.74 to 6.26 | 0.40 | 0.03 | 0.927 | Br 58% |

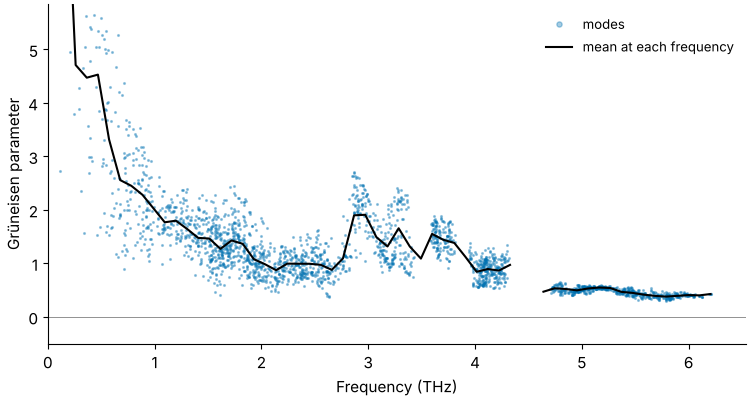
The volume Grüneisen parameters of 2,500 modes of S5 picked at random from the mesh, of which 20 lie outside the plot. A positive one softens as the crystal swells. Modes with a negative one hold 0.0% of the heat capacity at 300 K.

#### Expansion to first order

Warming at a fixed cell builds up a thermal pressure, positive in compression, whose slope with temperature is Σ c·γᵢ/V over the modes, where c is a mode's heat capacity. Letting the cell yield turns that into α = S·Σ c·γ/V. At 300 K, Cv = 2.9194 k per atom and V = 33.153 Å³ per atom, so Cv/V = 1.2158 MPa/K.

| Direction | γ, weighted by heat capacity | Thermal pressure's slope (MPa/K) | α (10⁻⁶/K) |
| --- | --- | --- | --- |
| xx | 1.621 | 1.971 | 52.79 |
| yy | 0.992 | 1.206 | 39.16 |
| zz | 1.163 | 1.414 | 27.07 |
| yz | 0.053 | 0.065 | −23.36 |
| xz | 0.027 | 0.033 | −3.68 |
| xy | −0.005 | −0.006 | −27.40 |

The first three add up to a volume coefficient of 119.0×10⁻⁶/K, and the shears are engineering strains. The tensor's principal values are 17.5, 39.5, 62.0×10⁻⁶/K. Zero-point motion alone swells the static cell by 0.65% in volume. The heat capacity at constant pressure adds T·V·α·C·α, which is 0.1355 k per atom at 300 K.

| T (K) | γ = αBV/Cv | α along a (10⁻⁶/K) | along b | along c | α volume | Volume over the static one (%) | Cp (J/(K mol of atoms)) |
| --- | --- | --- | --- | --- | --- | --- | --- |
| 30 | 1.690 | 34.02 | 29.64 | 16.32 | 57.77 | 0.730 | 7.959 |
| 40 | 1.520 | 38.91 | 35.56 | 20.24 | 71.99 | 0.796 | 11.044 |
| 50 | 1.416 | 42.18 | 39.65 | 23.30 | 82.69 | 0.873 | 13.637 |
| 75 | 1.279 | 46.90 | 45.38 | 28.15 | 98.94 | 1.103 | 18.133 |
| 100 | 1.218 | 49.25 | 48.06 | 30.66 | 107.06 | 1.361 | 20.682 |
| 125 | 1.187 | 50.55 | 49.49 | 32.06 | 111.50 | 1.635 | 22.191 |
| 150 | 1.169 | 51.32 | 50.32 | 32.90 | 114.12 | 1.917 | 23.152 |
| 200 | 1.151 | 52.15 | 51.19 | 33.80 | 116.91 | 2.496 | 24.285 |
| 250 | 1.142 | 52.56 | 51.60 | 34.24 | 118.27 | 3.084 | 24.944 |
| 300 | 1.137 | 52.79 | 51.84 | 34.49 | 119.03 | 3.678 | 25.400 |
| 350 | 1.134 | 52.93 | 51.98 | 34.64 | 119.49 | 4.274 | 25.755 |
| 400 | 1.132 | 53.02 | 52.07 | 34.74 | 119.79 | 4.872 | 26.055 |
| 450 | 1.131 | 53.08 | 52.13 | 34.81 | 120.00 | 5.472 | 26.323 |

Under 30 K the mesh is too coarse for the few modes that count. By 500 K the strain from warming has passed 1.7% in the mean or 3% in one direction, and a theory of first order gives no value.

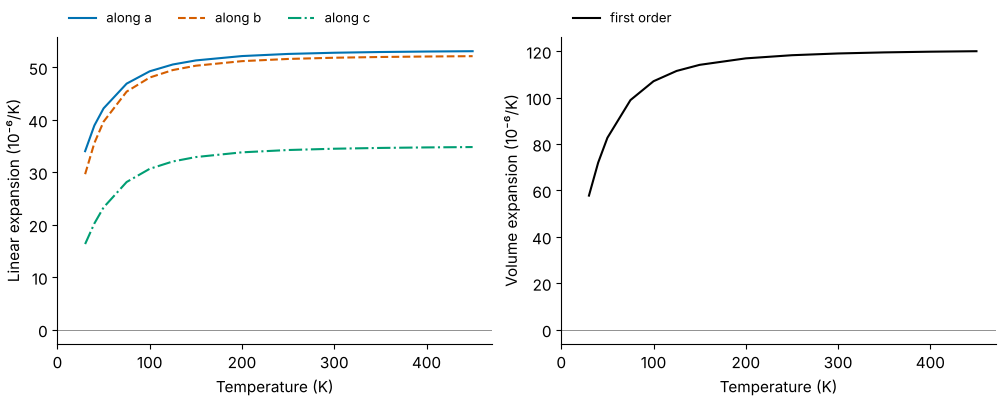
The coefficients of thermal expansion of S5, along the conventional cell's axes to first order (left) and of its volume (right). The first-order curves end before the strain from warming passes 1.7% in the mean or 3% in one direction.

#### The quasi-harmonic approximation over volume

At each of these volumes the cell's shape and the atoms were relaxed in the static potential, and the phonons were calculated again. Energies are in meV per atom, the static one being measured from the static minimum.

| Change (%) | Volume (Å³/atom) | Static energy | Static pressure (GPa) | Lowest mode (THz) | Mean (THz) | Phonons' free energy at 0 K | 300 K | 600 K | 900 K | In the fit |
| --- | --- | --- | --- | --- | --- | --- | --- | --- | --- | --- |
| −3.5 | 31.993 | 1.69 | 0.496 | 0.54i | 3.130 | 19.42 | −64.94 | −238.70 | −452.62 | no |
| −2.0 | 32.490 | 0.53 | 0.262 | 0.56i | 3.087 | 19.16 | −66.21 | −241.18 | −456.32 | no |
| −1.0 | 32.821 | 0.13 | 0.124 | 0.57i | 3.061 | 18.99 | −67.02 | −242.78 | −458.71 | no |
| 0.0 | 33.153 | 0.00 | 0.000 | 0.57i | 3.033 | 18.82 | −68.00 | −244.67 | −461.51 | no |
| 1.0 | 33.484 | 0.11 | −0.109 | 0.58i | 3.014 | 18.70 | −68.46 | −245.58 | −462.87 | no |
| 2.0 | 33.816 | 0.45 | −0.211 | 0.60i | 2.989 | 18.55 | −69.37 | −247.38 | −465.55 | no |
| 3.5 | 34.313 | 1.31 | −0.336 | 0.64i | 2.954 | 18.33 | −70.61 | −249.77 | −469.07 | no |
| 5.0 | 34.810 | 2.51 | −0.439 | 0.63i | 2.929 | 18.18 | −71.57 | −251.67 | −471.91 | no |
| 7.0 | 35.474 | 4.55 | −0.543 | 0.64i | 2.899 | 17.99 | −72.72 | −253.92 | −475.24 | no |
| 9.5 | 36.302 | 7.62 | −0.636 | 0.66i | 2.866 | 17.79 | −74.04 | −256.45 | −478.96 | no |

Modes that are imaginary or under 0.1 THz are left out of the sums, and take their entropy with them. So the fit uses the longest run of volumes round the static one in which a real lowest mode keeps a third of its frequency, the share that is left out changes by under 0.05%, the cell relaxed, and the results lie on smooth curves.

Fewer than five volumes remain, or the least free energy lies outside them even at 0 K, so this route gives no value.

#### Error bars

The first-order calculation was repeated with a supercell of 72 atoms, a mesh of 10×8×6 and strains of ±1.0%. Its lowest mode is 0.14i THz. At 300 K the two runs give the following.

| Run | α along a (10⁻⁶/K) | along b | along c | α volume | γ = αBV/Cv | Static B (GPa) | Cp (J/(K mol of atoms)) | Entropy (J/(K mol of atoms)) |
| --- | --- | --- | --- | --- | --- | --- | --- | --- |
| Main | 52.79 | 51.84 | 34.49 | 119.03 | 1.14 | 11.61 | 25.40 | 47.37 |
| Repeated | 51.00 | 41.32 | 38.72 | 112.26 | 1.08 | 11.74 | 25.35 | 47.60 |

The potential was tested against r²SCAN+rVV10 in a cell of 24 atoms of S5, at rest and with every atom moved at random by about 0.06 Å along each axis, one way and then the opposite way. The part of the forces that changes sign is harmonic, and the part that keeps its sign is anharmonic.

| Part | DFT's rms force (eV/Å) | The potential's over DFT's, by least squares | Rms miss |
| --- | --- | --- | --- |
| Harmonic | 0.3900 | 1.00 | 1% |
| Anharmonic | 0.0779 | 1.01 | 2% |

Scaling each set of constants to match DFT gives a further row. The expansion goes as the cubic constants over the square of the harmonic ones, γ as their plain ratio, B as the harmonic ones, and the entropy as −1.5R times their logarithm.

| Value | Source | Arithmetic | Change |
| --- | --- | --- | --- |
| Volume expansion, first order (10⁻⁶/K) | supercell, mesh and strain | 112.26 − 119.03 | −6.77 |
| Volume expansion, first order (10⁻⁶/K) | the potential against DFT | 119.03 × (1.00²/1.01 − 1) | −1.18 |
| Grüneisen parameter, αBV/Cv | supercell, mesh and strain | 1.08 − 1.14 | −0.06 |
| Grüneisen parameter, αBV/Cv | the potential against DFT | 1.14 × (1.00/1.01 − 1) | −0.01 |
| Cp (J/(K mol of atoms)) | supercell, mesh and strain | 25.35 − 25.40 | −0.05 |
| Cp (J/(K mol of atoms)) | the expansion's bar | 2 × 6.87/119.03 × 1.13, which is Cp − Cv | 0.13 |
| Vibrational entropy (J/(K mol of atoms)) | supercell, mesh and strain | 47.60 − 47.37 | 0.23 |
| Vibrational entropy (J/(K mol of atoms)) | the potential against DFT | 1.5R × ln 1.00 | 0.00 |
| Static bulk modulus (GPa) | supercell, mesh and strain | 11.74 − 11.61 | 0.13 |
| Static bulk modulus (GPa) | the potential against DFT | 11.61 × (1/1.00 − 1) | 0.00 |

A value's bar is the root of the sum of the squares of its changes, and at least one in the last place that is printed.

### The polymorph's values

| At 300 K | Value | Error bar | The bar covers |
| --- | --- | --- | --- |
| Volume expansion, first order (10⁻⁶/K) | 119.0 | ±6.9 | supercell, mesh and strain; the potential against DFT |
| Grüneisen parameter, αBV/Cv | 1.14 | ±0.06 | supercell, mesh and strain; the potential against DFT |
| Cp (J/(K mol of atoms)) | 25.40 | ±0.14 | supercell, mesh and strain; the expansion's bar |
| Vibrational entropy (J/(K mol of atoms)) | 47.37 | ±0.23 | supercell, mesh and strain; the potential against DFT |
| Static bulk modulus (GPa) | 11.6 | ±0.1 | supercell, mesh and strain; the potential against DFT |
| Cp (J/(g K)) | 0.286 | ±0.002 | supercell, mesh and strain; the expansion's bar |
| Debye temperature of the hot limit, from the mean square frequency (K) | 212 | not calculated | nothing |

The linear expansion of S5 at 300 K, to first order and in 10⁻⁶/K, is:

| Run | Along a | Along b | Along c | Least principal value | Middle | Greatest |
| --- | --- | --- | --- | --- | --- | --- |
| Main | 52.8 | 51.8 | 34.5 | 17.5 | 39.5 | 62.0 |
| Repeated with other settings | 51.0 | 41.3 | 38.7 | 8.6 | 51.1 | 52.6 |

As a test, six supercells were drawn from the harmonic phonons' own distribution of displacements, with zero-point motion. This is the rms force that the harmonic constants miss in them, as a share of the whole, at the first of 100, 300 and 600 K where it passes 40%. A large share need not shift an element's mean frequency much.

| T (K) | All atoms of S5 | K | Br | Lu |
| --- | --- | --- | --- | --- |
| 300 | 32% | 48% | 32% | 27% |
| 600 | 44% | 65% | 43% | 39% |

No bar covers anharmonicity beyond the quasi-harmonic level or the functional's error. The test against DFT enters only as overall ratios of the forces in a fixed cell, and strains nothing, so the potential's error can be far over these bars, most of all in the bulk modulus. For S5 the route over volume gave too little to compare with, so the expansion's bar lacks the two theories' difference, which may be its largest part. With the force constants interpolated between the supercell's own wave vectors, S5 has imaginary modes down to 0.60i THz, which are left out of any sum that meets them. At q = (0, 1/2, 1/2) in the conventional cell's reciprocal axes, interpolation gives 0.60i THz, and a supercell that holds that wave vector gives 0.41 THz. So that mode is an artefact of the interpolation. False softness tends to overstate the atoms' thermal motion, and makes other values that hang on the lowest modes less sure. In S5 44% of the rms force at 600 K isn't harmonic, so its values at that temperature and above are rough. For K in S5 48% of the rms force isn't harmonic at 300 K, so that element's motion is rough from there. No separate long-range electric term is added to the phonons, so the splitting of longitudinal from transverse optical modes is missing at Γ and rough near it. Values above room temperature assume that the phase survives.

## Inelastic neutron scattering of polymorph S5

The phonons here are calculated in the learned interatomic potential that was used for the structure search.

A neutron that creates a phonon loses that phonon's energy, so the scattering at each momentum transfer Q maps the spectrum. For one mode of angular frequency ω and eigenvector e, the strength is |Σ b·exp(−Q·U·Q/2)·(Q·e)/√m|²·(n + 1)·ħ/(2ω). Σ runs over the primitive cell's N atoms, b is the natural element's coherent scattering length in pymatgen's table, U the atom's mean square displacement, m its mass and n the mode's occupation. The dynamical matrix is taken at Q with the atoms' positions in its phases, so e already holds the phase factor through which the atoms interfere. S(Q, E) is the sum of the strengths in an energy bin, averaged over the directions of Q, and divided by N and by the bin's width. Modes under 0.1 THz are left out.

### Polymorph S5

The phonons are the learned potential's, from a supercell of 156 atoms. In each of 40 shells of Q, 0.25 1/Å thick, 100 vectors were drawn at random. The table gives S(Q, E) in thousandths of fm² per meV and atom, averaged over ranges of Q in 1/Å. Empty rows are skipped. Below the optical modes the scattering comes from few of the vectors, and is the least sure. Warming fills the low modes, but its thermal factor also weakens every one-phonon line, so the warm spectrum can lie under the cold one at high energies.

| Energy (meV) | 20 K, Q 0 to 2 | 20 K, Q 2 to 4 | 20 K, Q 4 to 6 | 20 K, Q 6 to 8 | 20 K, Q 8 to 10 | 300 K, Q 2 to 10 |
| --- | --- | --- | --- | --- | --- | --- |
| 0.0 to 0.7 | 0.8 | 49.4 | 197.1 | 170.0 | 219.3 | 692.9 |
| 0.7 to 1.3 | 5.4 | 95.2 | 246.5 | 312.2 | 676.3 | 928.6 |
| 1.3 to 2.0 | 13.6 | 205.6 | 378.5 | 659.9 | 955.9 | 1301.4 |
| 2.0 to 2.7 | 18.5 | 164.3 | 416.2 | 755.2 | 1177.1 | 1200.4 |
| 2.7 to 3.4 | 16.4 | 134.7 | 295.4 | 589.1 | 803.0 | 798.6 |
| 3.4 to 4.0 | 10.7 | 104.5 | 221.3 | 470.9 | 637.4 | 551.1 |
| 4.0 to 4.7 | 6.2 | 72.3 | 187.0 | 303.6 | 481.3 | 365.3 |
| 4.7 to 5.4 | 9.2 | 70.8 | 157.5 | 318.7 | 423.6 | 281.9 |
| 5.4 to 6.1 | 8.5 | 83.3 | 202.5 | 355.6 | 491.1 | 294.9 |
| 6.1 to 6.7 | 14.8 | 113.2 | 310.7 | 539.4 | 730.8 | 407.1 |
| 6.7 to 7.4 | 14.8 | 113.4 | 293.2 | 489.2 | 756.6 | 373.0 |
| 7.4 to 8.1 | 9.6 | 82.6 | 231.7 | 369.3 | 546.1 | 261.0 |
| 8.1 to 8.7 | 6.2 | 63.7 | 164.3 | 289.5 | 388.9 | 187.2 |
| 8.7 to 9.4 | 6.5 | 58.4 | 153.3 | 236.3 | 344.2 | 156.8 |
| 9.4 to 10.1 | 6.6 | 58.7 | 148.9 | 272.2 | 395.4 | 156.0 |
| 10.1 to 10.8 | 5.7 | 50.6 | 130.7 | 220.9 | 334.3 | 127.4 |
| 10.8 to 11.4 | 3.4 | 31.1 | 82.7 | 155.7 | 211.3 | 81.1 |
| 11.4 to 12.1 | 4.2 | 25.4 | 64.1 | 106.2 | 152.8 | 46.4 |
| 12.1 to 12.8 | 4.4 | 24.7 | 59.2 | 96.2 | 137.2 | 41.5 |
| 12.8 to 13.5 | 6.2 | 35.8 | 83.1 | 133.5 | 197.5 | 51.0 |
| 13.5 to 14.1 | 3.5 | 22.4 | 49.4 | 92.9 | 115.9 | 32.6 |
| 14.1 to 14.8 | 0.1 | 1.0 | 2.5 | 4.5 | 5.7 | 1.6 |
| 14.8 to 15.5 | 6.0 | 31.1 | 90.8 | 162.3 | 207.7 | 66.8 |
| 15.5 to 16.1 | 1.6 | 12.4 | 23.6 | 47.8 | 57.6 | 20.3 |
| 16.1 to 16.8 | 5.0 | 32.1 | 78.0 | 153.3 | 210.5 | 69.6 |
| 16.8 to 17.5 | 8.5 | 55.3 | 137.4 | 232.7 | 350.3 | 116.0 |
| 17.5 to 18.2 | 2.5 | 14.4 | 39.0 | 68.6 | 96.7 | 31.9 |
| 18.8 to 19.5 | 0.3 | 1.8 | 5.5 | 5.7 | 11.9 | 3.6 |
| 19.5 to 20.2 | 4.0 | 19.9 | 54.0 | 89.6 | 138.8 | 42.7 |
| 20.2 to 20.9 | 4.4 | 24.6 | 59.3 | 108.4 | 172.8 | 48.0 |
| 20.9 to 21.5 | 4.6 | 21.7 | 59.4 | 111.9 | 173.1 | 46.6 |
| 21.5 to 22.2 | 2.9 | 9.4 | 33.5 | 50.9 | 90.9 | 22.1 |
| 22.2 to 22.9 | 4.0 | 18.1 | 47.5 | 89.4 | 118.9 | 31.9 |
| 22.9 to 23.5 | 2.4 | 11.7 | 29.6 | 57.3 | 82.9 | 20.0 |
| 23.5 to 24.2 | 2.6 | 11.7 | 34.3 | 71.9 | 89.9 | 22.9 |
| 24.2 to 24.9 | 2.1 | 9.9 | 22.8 | 42.1 | 70.6 | 16.1 |
| 24.9 to 25.6 | 0.9 | 3.9 | 10.1 | 14.4 | 31.3 | 6.4 |
| 25.6 to 26.2 | 0.0 | 0.3 | 0.8 | 0.8 | 1.5 | 0.4 |

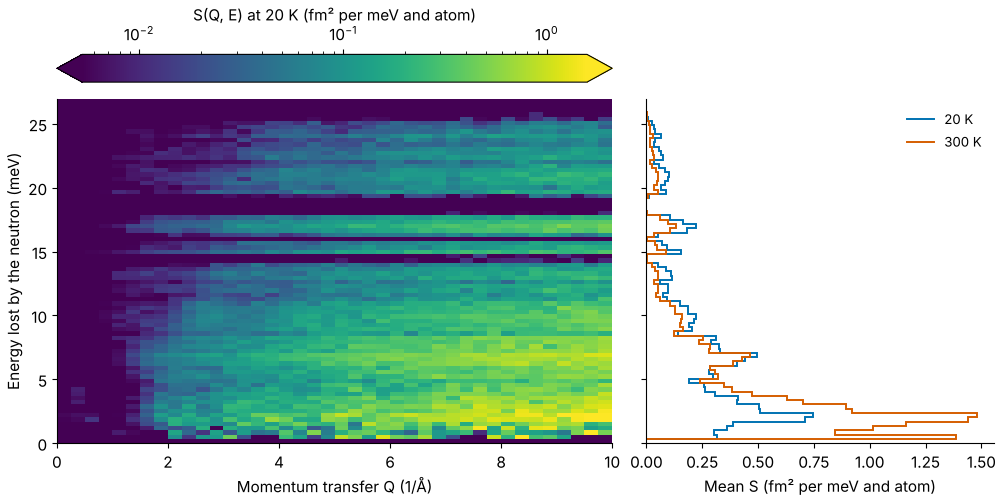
The coherent one-phonon scattering by a powder of S5 at 20 K (left, on a logarithmic scale), and its mean over Q from 2 to 10 1/Å at two temperatures (right). The speckle comes from sampling 100 vectors in each shell of Q.

These are the peaks of the mean spectrum at 20 K. A peak is a bin, 0.34 meV wide, that stands over three combined standard errors above the dip between it and any higher one. The search starts after the first bin that lies wholly above 0.1 THz, and at most the ten highest are listed.

| Energy (meV) | THz | S (fm² per meV and atom) | Standard error of S over ten batches of directions |
| --- | --- | --- | --- |
| 2.2 | 0.53 | 0.7469 | ±0.0442 |
| 6.9 | 1.67 | 0.4968 | ±0.0163 |
| 9.9 | 2.40 | 0.2232 | ±0.0059 |
| 11.9 | 2.89 | 0.0980 | ±0.0036 |
| 13.0 | 3.13 | 0.1165 | ±0.0060 |
| 15.0 | 3.62 | 0.1556 | ±0.0059 |
| 17.0 | 4.11 | 0.2218 | ±0.0049 |
| 19.7 | 4.76 | 0.0871 | ±0.0040 |
| 21.0 | 5.08 | 0.1010 | ±0.0045 |
| 22.4 | 5.41 | 0.0734 | ±0.0033 |

### Limits

As a test, six supercells were drawn from the harmonic phonons' own distribution of displacements, with zero-point motion. This is the rms force that the harmonic constants miss in them, as a share of the whole, at the first of 100, 300 and 600 K where it passes 40%. A large share need not shift an element's mean frequency much.

| T (K) | All atoms of S5 | K | Br | Lu |
| --- | --- | --- | --- | --- |
| 300 | 32% | 48% | 32% | 27% |
| 600 | 44% | 65% | 43% | 39% |

The bars cover the sampling alone. Incoherent scattering, absorption, scattering by several phonons and the modes' widths are left out, as is which Q and E an instrument can reach. With the force constants interpolated between the supercell's own wave vectors, S5 has imaginary modes down to 0.60i THz, which are left out of any sum that meets them. At q = (0, 1/2, 1/2) in the conventional cell's reciprocal axes, interpolation gives 0.60i THz, and a supercell that holds that wave vector gives 0.41 THz. So that mode is an artefact of the interpolation. False softness tends to overstate the atoms' thermal motion, and makes other values that hang on the lowest modes less sure. In S5 44% of the rms force at 600 K isn't harmonic, so its values at that temperature and above are rough. For K in S5 48% of the rms force isn't harmonic at 300 K, so that element's motion is rough from there. No separate long-range electric term is added to the phonons, so the splitting of longitudinal from transverse optical modes is missing at Γ and rough near it.

## Powder patterns and thermal motion of polymorph S5

DFT here is VASP in r²SCAN+rVV10.

The phonons here are calculated in the learned interatomic potential that was used for the structure search.

A powder pattern is how a laboratory would recognise the phase. The lines' places follow from the cell by Bragg's law, λ = 2d sin θ, and their strengths from the structure factor F = Σ f·exp(−2π² g·U·g)·exp(2πi g·r), summed over the atoms. Here g is the reciprocal vector of length 1/d, r an atom's place, U its tensor of mean square displacements, and f its scattering strength. For X-rays f starts at the atomic number and falls with sin θ/λ, and for neutrons it's a fixed length, which doesn't grow with the atomic number. Both come from standard tables for neutral, natural atoms. The wavelength is set to λ = 1.5406 Å (copper Kα₁) throughout.

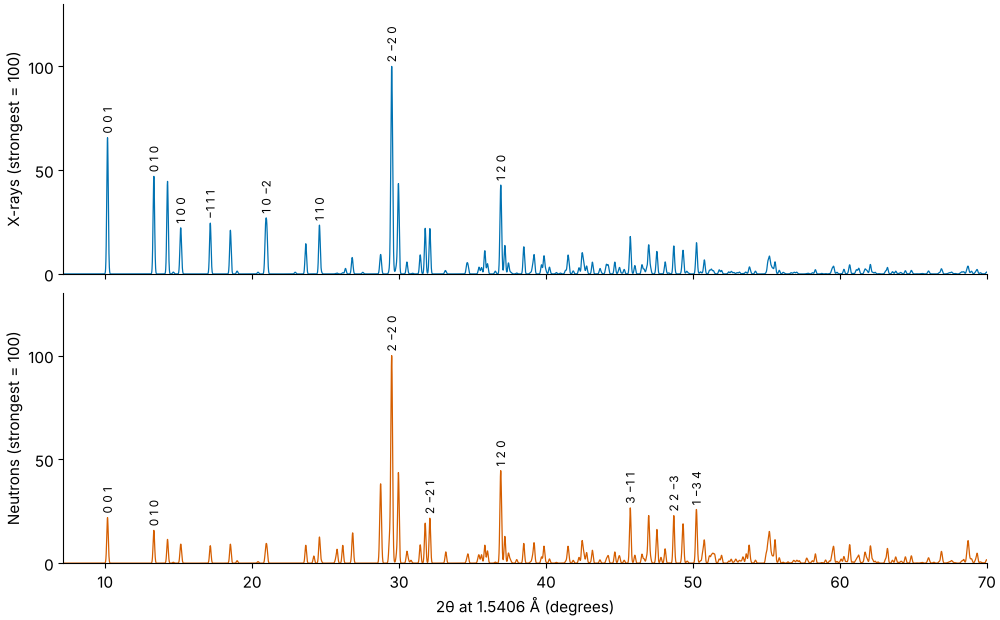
The calculated powder pattern of S5, for X-rays (top) and neutrons (bottom). Lines are given a full width of 0.12°, and some strong peaks are labelled, in the conventional cell of S5, by the reflection that adds the most at their top.

### Polymorph S5

DFT's static cell, in P-1, has a = 6.731, b = 7.532 and c = 9.237 Å, with α = 98.8°, β = 103.4° and γ = 114.5°. The thermal strain comes from the learned potential's phonons in twelve strained cells. To first order it is the elastic compliance times Σ E·γ/V, where E is a mode's energy with its zero-point part, γ its Grüneisen tensor and V the volume. At 300 K that gives 1.62%, 1.59% and 1.07% along a, b and c. The cell then has a = 6.839, b = 7.652 and c = 9.336 Å, with α = 99.0°, β = 103.4° and γ = 114.9°, which is 3.7% larger in volume. The fractional coordinates are left as DFT's.

#### Thermal motion

An atom of mass m has U = Σ E·e·e*/(m·ω²), averaged over the mesh's wave vectors and summed over the branches, where E is a mode's energy with its zero-point part and e the atom's part of its eigenvector. These come from the learned potential's harmonic phonons, on a mesh of 14×12×8. A finite mesh misses a little of the longest waves' motion. At 300 K the distinct sites have the following, in Å², with B = 8π²U for the mean.

| Element and Wyckoff letter | x | y | z | Least U | Middle | Greatest | Mean U | B |
| --- | --- | --- | --- | --- | --- | --- | --- | --- |
| K i | 0.7318 | 0.3781 | 0.1344 | 0.0307 | 0.0494 | 0.0718 | 0.0506 | 3.99 |
| Br i | 0.5760 | 0.8826 | 0.6543 | 0.0209 | 0.0246 | 0.0520 | 0.0325 | 2.57 |
| Br i | 0.9425 | 0.7273 | 0.4652 | 0.0218 | 0.0247 | 0.0432 | 0.0299 | 2.36 |
| Br i | 0.7001 | 0.4675 | 0.7920 | 0.0248 | 0.0437 | 0.0548 | 0.0411 | 3.25 |
| Br i | 0.7730 | 0.9505 | 0.1166 | 0.0242 | 0.0324 | 0.0677 | 0.0414 | 3.27 |
| Lu i | 0.3411 | 0.1046 | 0.6301 | 0.0207 | 0.0241 | 0.0306 | 0.0251 | 1.98 |

| T (K) | Mean U of K | Mean U of Br | Mean U of Lu |
| --- | --- | --- | --- |
| 0 | 0.0055 | 0.0031 | 0.0016 |
| 100 | 0.0177 | 0.0125 | 0.0086 |
| 200 | 0.0340 | 0.0243 | 0.0168 |
| 300 | 0.0506 | 0.0362 | 0.0251 |
| 400 | 0.0673 | 0.0482 | 0.0335 |
| 600 | 0.1007 | 0.0722 | 0.0501 |
| 900 | 0.1509 | 0.1082 | 0.0752 |

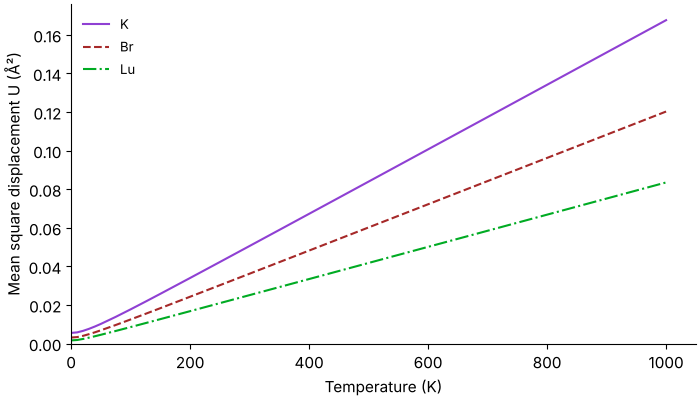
The harmonic mean square displacement along one direction in S5, averaged over directions and over each element's atoms. What remains at 0 K is zero-point motion.

#### The strongest X-ray line, worked through

For 0 0 1, d = 8.6986 Å, so 2θ = 10.16° and sin θ/λ = 0.0575 per Å. Each element's sum is over its atoms in the calculated cell of 12, and holds their phases and thermal factors.

| Element | f (electrons) | Sum, real part | Imaginary part |
| --- | --- | --- | --- |
| K | 18.00 | 1.316 | 0.000 |
| Br | 34.08 | −1.063 | 0.000 |
| Lu | 69.37 | −1.359 | 0.000 |

Adding f times each sum gives |F| = 106.8 electrons. The line's strength is |F|² times the number of equivalent reflections, 2, times the Lorentz and polarisation factor (1 + cos²2θ)/(sin²θ·cos θ) = 252.1. Neutrons have the same form without the factor 1 + cos²2θ.

#### Lines

From 2θ = 3.1° to 70°, 215 distinct reflections reach 1% of the strongest for X-rays or for neutrons. These are the 150 strongest. Reflections that overlap are listed apart.

| h k l | d (Å) | 2θ (°) | Equivalents | X-ray F (electrons) | X-ray strength (strongest = 100) | Neutron F (fm) | Neutron strength (strongest = 100) |
| --- | --- | --- | --- | --- | --- | --- | --- |
| 0 0 1 | 8.6986 | 10.16 | 2 | 106.8 | 100.0 | 12.2 | 38.0 |
| 0 1 0 | 6.6448 | 13.31 | 2 | 118.8 | 71.6 | 13.5 | 27.3 |
| 0 1 −1 | 6.2128 | 14.24 | 2 | 123.9 | 67.9 | 12.3 | 19.8 |
| 1 0 0 | 5.8503 | 15.13 | 2 | 83.6 | 27.3 | 10.0 | 11.7 |
| 1 0 −1 | 5.8325 | 15.18 | 2 | 48.6 | 9.2 | 7.0 | 5.7 |
| −1 1 1 | 5.1647 | 17.16 | 2 | 111.0 | 37.3 | 12.6 | 14.5 |
| 1 −1 1 | 4.7863 | 18.52 | 2 | 111.4 | 32.1 | 14.2 | 15.8 |
| 1 0 1 | 4.2459 | 20.91 | 2 | 88.6 | 15.8 | 6.1 | 2.3 |
| 0 1 −2 | 4.2410 | 20.93 | 2 | 89.7 | 16.2 | 12.1 | 9.0 |
| 1 0 −2 | 4.2256 | 21.01 | 2 | 119.9 | 28.6 | 13.7 | 11.5 |
| 1 −2 0 | 3.7585 | 23.65 | 2 | 119.5 | 22.2 | 17.5 | 14.9 |
| −1 1 2 | 3.6747 | 24.20 | 2 | 8.0 | 0.1 | 11.3 | 5.9 |
| 1 1 0 | 3.6184 | 24.58 | 2 | 157.9 | 35.8 | 21.9 | 21.7 |
| 1 1 −2 | 3.4658 | 25.68 | 2 | 12.8 | 0.2 | 8.0 | 2.6 |
| 0 2 −1 | 3.4525 | 25.78 | 2 | 22.1 | 0.6 | 16.5 | 11.2 |
| 1 −1 2 | 3.4025 | 26.17 | 2 | 26.6 | 0.9 | 19.3 | 14.8 |
| −2 1 1 | 3.3788 | 26.36 | 2 | 57.1 | 4.0 | 0.3 | 0.0 |
| 2 −1 0 | 3.3242 | 26.80 | 2 | 55.5 | 3.7 | 0.1 | 0.0 |
| 0 2 0 | 3.3224 | 26.81 | 2 | 78.1 | 7.3 | 14.2 | 7.7 |
| −1 2 1 | 3.3172 | 26.86 | 2 | 38.5 | 1.8 | 22.6 | 19.4 |
| 0 2 −2 | 3.1064 | 28.71 | 2 | 81.0 | 6.8 | 31.9 | 34.1 |
| 2 0 −1 | 3.1007 | 28.77 | 2 | 96.4 | 9.6 | 35.4 | 41.8 |
| 1 0 2 | 3.0407 | 29.35 | 2 | 54.3 | 2.9 | 24.1 | 18.6 |
| 1 0 −3 | 3.0283 | 29.47 | 2 | 291.7 | 83.1 | 54.7 | 95.4 |
| 2 −2 0 | 3.0231 | 29.52 | 2 | 300.5 | 87.9 | 56.1 | 100.0 |
| 1 −2 2 | 3.0165 | 29.59 | 2 | 87.6 | 7.4 | 9.7 | 3.0 |
| 0 1 −3 | 2.9918 | 29.84 | 2 | 75.3 | 5.4 | 14.9 | 6.9 |
| 1 1 1 | 2.9803 | 29.96 | 2 | 264.6 | 66.0 | 49.3 | 75.2 |
| 2 0 0 | 2.9251 | 30.54 | 2 | 97.4 | 8.6 | 17.5 | 9.1 |
| 2 0 −2 | 2.9163 | 30.63 | 2 | 13.0 | 0.2 | 9.3 | 2.6 |
| 0 0 3 | 2.8995 | 30.81 | 2 | 8.7 | 0.1 | 9.0 | 2.4 |
| 0 2 1 | 2.8430 | 31.44 | 2 | 128.3 | 14.0 | 23.3 | 15.3 |
| 1 1 −3 | 2.8134 | 31.78 | 2 | 200.7 | 33.5 | 34.7 | 33.3 |
| 2 −2 1 | 2.7864 | 32.10 | 2 | 202.4 | 33.3 | 37.1 | 37.5 |
| −1 2 2 | 2.6977 | 33.18 | 2 | 39.0 | 1.2 | 19.0 | 9.3 |
| 1 2 −1 | 2.5898 | 34.61 | 2 | 93.6 | 6.0 | 10.3 | 2.5 |
| 0 2 −3 | 2.5838 | 34.69 | 2 | 89.7 | 5.5 | 16.3 | 6.3 |
| 1 −1 3 | 2.5356 | 35.37 | 2 | 2.7 | 0.0 | 10.3 | 2.4 |
| 2 0 1 | 2.5305 | 35.44 | 2 | 84.3 | 4.7 | 15.7 | 5.6 |
| 2 0 −3 | 2.5191 | 35.61 | 2 | 85.1 | 4.7 | 17.7 | 7.0 |
| 1 −3 0 | 2.5038 | 35.84 | 2 | 163.3 | 17.1 | 26.0 | 15.0 |
| −2 1 3 | 2.4916 | 36.02 | 2 | 108.9 | 7.5 | 21.6 | 10.2 |
| 1 2 0 | 2.4337 | 36.90 | 2 | 248.2 | 37.0 | 48.8 | 50.0 |
| 1 −2 3 | 2.4318 | 36.93 | 2 | 174.0 | 18.1 | 29.0 | 17.6 |
| 2 1 −2 | 2.4301 | 36.96 | 2 | 170.4 | 17.4 | 29.0 | 17.6 |
| 0 1 3 | 2.4150 | 37.20 | 2 | 188.3 | 20.9 | 32.8 | 22.3 |
| 2 −3 0 | 2.3998 | 37.44 | 2 | 117.4 | 8.0 | 20.0 | 8.2 |
| 2 −2 2 | 2.3932 | 37.55 | 2 | 39.4 | 0.9 | 11.8 | 2.8 |
| 1 −3 2 | 2.3655 | 38.01 | 2 | 34.7 | 0.7 | 12.2 | 3.0 |
| 2 −3 1 | 2.3373 | 38.49 | 2 | 167.2 | 15.3 | 27.5 | 14.7 |
| 0 2 2 | 2.3358 | 38.51 | 2 | 96.7 | 5.1 | 10.0 | 1.9 |
| 1 0 −4 | 2.3031 | 39.08 | 2 | 80.1 | 3.4 | 14.4 | 3.9 |
| −1 3 1 | 2.2968 | 39.19 | 2 | 159.2 | 13.3 | 29.6 | 16.5 |
| 0 1 −4 | 2.2688 | 39.70 | 2 | 114.4 | 6.7 | 16.7 | 5.2 |
| 1 1 −4 | 2.2596 | 39.86 | 2 | 159.5 | 12.9 | 27.6 | 13.9 |
| 0 3 −2 | 2.2533 | 39.98 | 2 | 74.8 | 2.8 | 6.5 | 0.8 |
| 2 1 −3 | 2.2395 | 40.24 | 2 | 100.1 | 5.0 | 13.9 | 3.5 |
| −2 2 3 | 2.1828 | 41.33 | 2 | 70.9 | 2.3 | 6.2 | 0.7 |
| 0 0 4 | 2.1747 | 41.49 | 2 | 154.7 | 11.1 | 26.6 | 12.0 |
| 3 −1 0 | 2.1715 | 41.55 | 2 | 105.3 | 5.1 | 15.0 | 3.8 |
| 1 2 1 | 2.1567 | 41.85 | 2 | 70.2 | 2.2 | 11.8 | 2.3 |
| 2 −3 2 | 2.1373 | 42.25 | 2 | 101.2 | 4.5 | 17.0 | 4.8 |
| −3 2 2 | 2.1274 | 42.46 | 2 | 179.0 | 14.1 | 32.8 | 17.5 |
| 2 0 2 | 2.1229 | 42.55 | 2 | 125.2 | 6.9 | 19.3 | 6.0 |
| 0 2 −4 | 2.1205 | 42.60 | 2 | 78.1 | 2.7 | 15.0 | 3.7 |
| 2 0 −4 | 2.1128 | 42.76 | 2 | 115.9 | 5.8 | 23.4 | 8.8 |
| 1 −3 3 | 2.0944 | 43.16 | 2 | 143.0 | 8.7 | 26.0 | 10.7 |
| 0 3 −3 | 2.0709 | 43.67 | 2 | 96.2 | 3.8 | 13.3 | 2.7 |
| −2 1 4 | 2.0521 | 44.10 | 2 | 72.7 | 2.1 | 5.4 | 0.4 |
| 2 1 1 | 2.0507 | 44.13 | 2 | 100.9 | 4.1 | 13.7 | 2.9 |
| 3 −2 1 | 2.0459 | 44.23 | 2 | 124.2 | 6.2 | 19.9 | 6.0 |
| −3 1 3 | 2.0263 | 44.69 | 2 | 149.1 | 8.7 | 25.0 | 9.3 |
| 0 3 1 | 2.0124 | 45.01 | 2 | 105.3 | 4.3 | 14.9 | 3.3 |
| −3 3 1 | 1.9993 | 45.32 | 2 | 93.1 | 3.3 | 12.9 | 2.4 |
| 3 −1 1 | 1.9825 | 45.73 | 2 | 244.6 | 22.3 | 51.0 | 37.3 |
| 1 −2 4 | 1.9813 | 45.76 | 2 | 125.8 | 5.9 | 26.2 | 9.9 |
| 2 −1 3 | 1.9695 | 46.05 | 2 | 129.7 | 6.2 | 21.6 | 6.6 |
| 3 0 0 | 1.9501 | 46.53 | 2 | 136.9 | 6.7 | 23.0 | 7.4 |
| 2 2 −2 | 1.9375 | 46.85 | 2 | 106.6 | 4.0 | 18.7 | 4.8 |
| −3 2 3 | 1.9323 | 46.99 | 2 | 240.7 | 20.3 | 52.8 | 38.2 |
| 3 −3 1 | 1.9293 | 47.06 | 2 | 89.7 | 2.8 | 16.4 | 3.7 |
| 0 2 3 | 1.9271 | 47.12 | 2 | 95.2 | 3.1 | 14.8 | 3.0 |
| 1 3 −2 | 1.9117 | 47.52 | 2 | 112.6 | 4.3 | 20.3 | 5.5 |
| 0 1 4 | 1.9106 | 47.55 | 2 | 192.7 | 12.6 | 41.5 | 23.1 |
| 1 3 −1 | 1.9004 | 47.82 | 2 | 20.9 | 0.1 | 19.0 | 4.8 |
| 1 −4 1 | 1.8899 | 48.11 | 2 | 156.6 | 8.1 | 30.0 | 11.9 |
| 2 2 −3 | 1.8683 | 48.70 | 2 | 252.1 | 20.5 | 55.4 | 39.6 |
| 1 0 4 | 1.8480 | 49.27 | 2 | 117.4 | 4.3 | 23.1 | 6.8 |
| 1 −4 0 | 1.8457 | 49.33 | 2 | 220.1 | 15.2 | 48.3 | 29.5 |
| 0 1 −5 | 1.8159 | 50.20 | 2 | 44.4 | 0.6 | 25.3 | 7.9 |
| 1 −3 4 | 1.8148 | 50.23 | 2 | 213.1 | 13.6 | 45.4 | 25.2 |
| −2 3 3 | 1.8138 | 50.26 | 2 | 180.6 | 9.8 | 35.4 | 15.3 |
| 2 −4 2 | 1.8004 | 50.66 | 2 | 45.2 | 0.6 | 25.9 | 8.1 |
| −1 2 4 | 1.7968 | 50.77 | 2 | 169.2 | 8.4 | 37.0 | 16.4 |
| −2 4 1 | 1.7957 | 50.80 | 2 | 87.2 | 2.2 | 14.7 | 2.6 |
| 3 1 −2 | 1.7850 | 51.13 | 2 | 94.5 | 2.6 | 16.8 | 3.3 |
| 3 0 1 | 1.7809 | 51.26 | 2 | 107.9 | 3.3 | 22.4 | 5.9 |
| 0 3 2 | 1.7777 | 51.36 | 2 | 40.8 | 0.5 | 22.7 | 6.1 |
| 3 −3 2 | 1.7746 | 51.45 | 2 | 2.8 | 0.0 | 14.6 | 2.5 |
| 3 0 −4 | 1.7734 | 51.49 | 2 | 25.0 | 0.2 | 20.1 | 4.8 |
| 0 2 −5 | 1.7639 | 51.79 | 2 | 103.8 | 3.0 | 17.2 | 3.4 |
| 3 −1 2 | 1.7589 | 51.95 | 2 | 95.5 | 2.5 | 21.3 | 5.2 |
| 3 1 −3 | 1.7385 | 52.60 | 2 | 60.3 | 1.0 | 16.2 | 3.0 |
| 1 2 −5 | 1.7291 | 52.91 | 2 | 20.8 | 0.1 | 16.7 | 3.1 |
| −3 3 3 | 1.7216 | 53.16 | 2 | 72.5 | 1.4 | 14.2 | 2.3 |
| −2 1 5 | 1.7142 | 53.40 | 2 | 35.7 | 0.3 | 21.5 | 5.1 |
| −4 2 1 | 1.7076 | 53.63 | 2 | 41.2 | 0.4 | 25.9 | 7.4 |
| −3 4 1 | 1.7022 | 53.81 | 2 | 58.8 | 0.9 | 30.7 | 10.3 |
| 2 −2 4 | 1.7012 | 53.85 | 2 | 125.1 | 4.0 | 21.9 | 5.2 |
| −4 2 2 | 1.6894 | 54.25 | 2 | 90.1 | 2.0 | 15.2 | 2.5 |
| 3 1 0 | 1.6687 | 54.98 | 2 | 56.8 | 0.8 | 26.2 | 7.3 |
| −4 1 2 | 1.6654 | 55.10 | 2 | 180.3 | 7.9 | 37.5 | 14.8 |
| 0 4 −3 | 1.6624 | 55.21 | 2 | 212.0 | 10.9 | 47.2 | 23.4 |
| −4 1 1 | 1.6595 | 55.31 | 2 | 102.6 | 2.5 | 20.5 | 4.4 |
| −2 4 2 | 1.6586 | 55.35 | 2 | 109.0 | 2.9 | 17.4 | 3.2 |
| 2 2 1 | 1.6559 | 55.45 | 2 | 120.7 | 3.5 | 21.8 | 4.9 |
| 2 −1 4 | 1.6520 | 55.59 | 2 | 191.7 | 8.8 | 43.2 | 19.4 |
| 2 −3 4 | 1.6442 | 55.87 | 2 | 106.3 | 2.7 | 20.8 | 4.5 |
| 3 −3 3 | 1.5954 | 57.74 | 2 | 34.2 | 0.3 | 20.0 | 3.9 |
| −2 3 4 | 1.5806 | 58.33 | 2 | 120.6 | 3.1 | 27.7 | 7.4 |
| −2 2 5 | 1.5636 | 59.03 | 2 | 33.9 | 0.2 | 16.5 | 2.6 |
| 0 4 −4 | 1.5532 | 59.46 | 2 | 116.9 | 2.8 | 25.0 | 5.9 |
| 2 1 3 | 1.5512 | 59.55 | 2 | 53.7 | 0.6 | 21.6 | 4.4 |
| 4 0 −2 | 1.5504 | 59.58 | 2 | 146.0 | 4.4 | 32.0 | 9.5 |
| 1 3 −5 | 1.5386 | 60.09 | 2 | 21.1 | 0.1 | 19.0 | 3.3 |
| 1 0 5 | 1.5343 | 60.27 | 2 | 121.9 | 3.0 | 23.7 | 5.1 |
| −4 3 3 | 1.5263 | 60.62 | 2 | 90.3 | 1.6 | 19.0 | 3.3 |
| 4 0 −3 | 1.5250 | 60.68 | 2 | 170.4 | 5.7 | 38.2 | 13.2 |
| 2 0 −6 | 1.5141 | 61.16 | 2 | 94.5 | 1.7 | 17.1 | 2.6 |
| 4 −4 0 | 1.5116 | 61.28 | 2 | 119.7 | 2.7 | 22.5 | 4.5 |
| −2 4 3 | 1.5018 | 61.71 | 2 | 125.9 | 3.0 | 29.2 | 7.5 |
| 1 3 2 | 1.4986 | 61.86 | 2 | 92.6 | 1.6 | 17.1 | 2.6 |
| 2 1 −6 | 1.4938 | 62.08 | 2 | 167.8 | 5.2 | 38.3 | 12.9 |
| 3 −5 0 | 1.4720 | 63.11 | 2 | 105.4 | 2.0 | 19.1 | 3.1 |
| 4 −4 1 | 1.4693 | 63.24 | 2 | 161.6 | 4.7 | 37.7 | 12.1 |
| 2 3 0 | 1.4621 | 63.58 | 2 | 96.4 | 1.6 | 15.8 | 2.1 |
| 2 −2 5 | 1.4577 | 63.80 | 2 | 107.6 | 2.0 | 24.0 | 4.9 |
| 4 −2 2 | 1.4444 | 64.46 | 2 | 117.9 | 2.4 | 25.2 | 5.3 |
| −1 1 6 | 1.4364 | 64.86 | 2 | 118.4 | 2.4 | 24.7 | 5.0 |
| 0 3 −6 | 1.4137 | 66.03 | 2 | 107.5 | 1.9 | 21.5 | 3.7 |
| 1 2 4 | 1.3974 | 66.90 | 2 | 139.3 | 3.1 | 32.5 | 8.3 |
| −3 1 6 | 1.3963 | 66.96 | 2 | 83.3 | 1.1 | 18.4 | 2.7 |
| 4 0 1 | 1.3699 | 68.43 | 2 | 102.4 | 1.6 | 19.9 | 3.0 |
| 3 2 −5 | 1.3660 | 68.65 | 2 | 99.4 | 1.5 | 20.4 | 3.2 |
| 2 3 1 | 1.3647 | 68.73 | 2 | 167.3 | 4.2 | 43.6 | 14.5 |
| 1 −5 4 | 1.3642 | 68.76 | 2 | 73.9 | 0.8 | 17.4 | 2.3 |
| −2 5 2 | 1.3630 | 68.82 | 2 | 33.3 | 0.2 | 20.6 | 3.2 |
| 2 −4 5 | 1.3548 | 69.30 | 2 | 91.6 | 1.2 | 18.9 | 2.7 |
| −3 4 4 | 1.3539 | 69.35 | 2 | 126.3 | 2.3 | 29.2 | 6.4 |
| 1 3 3 | 1.3432 | 69.99 | 2 | 99.7 | 1.4 | 19.6 | 2.9 |

### Limits

As a test, six supercells were drawn from the harmonic phonons' own distribution of displacements, with zero-point motion. This is the rms force that the harmonic constants miss in them, as a share of the whole, at the first of 100, 300 and 600 K where it passes 40%. A large share need not shift an element's mean frequency much.

| T (K) | All atoms of S5 | K | Br | Lu |
| --- | --- | --- | --- | --- |
| 300 | 32% | 48% | 32% | 27% |
| 600 | 44% | 65% | 43% | 39% |

Texture, absorption, anomalous scattering and diffuse scattering are left out. With the force constants interpolated between the supercell's own wave vectors, S5 has imaginary modes down to 0.60i THz, which are left out of any sum that meets them. At q = (0, 1/2, 1/2) in the conventional cell's reciprocal axes, interpolation gives 0.60i THz, and a supercell that holds that wave vector gives 0.41 THz. So that mode is an artefact of the interpolation. False softness tends to overstate the atoms' thermal motion, and makes other values that hang on the lowest modes less sure. In S5 44% of the rms force at 600 K isn't harmonic, so its values at that temperature and above are rough. For K in S5 48% of the rms force isn't harmonic at 300 K, so that element's motion is rough from there. No separate long-range electric term is added to the phonons, so the splitting of longitudinal from transverse optical modes is missing at Γ and rough near it.

## Local structure and the atoms' vibrations of polymorph S5

The phonons here are calculated in the learned interatomic potential that was used for the structure search.

Total scattering and X-ray absorption fine structure see distances between atoms, blurred by vibration. Neighbours tend to move together, so the blur is less than their separate motions would give. For two atoms joined by the unit vector d, the mean square relative displacement is σ² = d·U₁·d + d·U₂·d − 2⟨(d·u₁)(d·u₂)⟩, where U is an atom's own mean square displacement and the last term is summed over all the phonons with their phases.

### Polymorph S5

The phonons are the learned potential's, from a supercell of 156 atoms and a mesh of 14×12×8 wave vectors. Distances are those of its static structure, with no thermal expansion.

#### Near contacts

Each row is a set of contacts that symmetry makes equal, in the first shell of its two elements. Two elements are listed if their shortest distance is within 1.25 times the larger of their nearest-neighbour distances. A shell ends at the widest gap in their distances that begins within 1.35 times the shortest. σ² is in Å². The last column is the share of the two atoms' separate motion at 300 K that their moving together removes.

| Pair | Length (Å) | In the primitive cell | σ² at 20 K | σ² at 100 K | σ² at 200 K | σ² at 300 K | σ² at 450 K | σ² at 600 K | Correlation |
| --- | --- | --- | --- | --- | --- | --- | --- | --- | --- |
| K–Br | 3.261 | 2 | 0.0058 | 0.0093 | 0.0164 | 0.0239 | 0.0354 | 0.0471 | 65% |
| K–Br | 3.271 | 2 | 0.0055 | 0.0089 | 0.0157 | 0.0229 | 0.0340 | 0.0451 | 63% |
| K–Br | 3.302 | 2 | 0.0068 | 0.0122 | 0.0223 | 0.0328 | 0.0488 | 0.0648 | 76% |
| K–Br | 3.307 | 2 | 0.0064 | 0.0112 | 0.0202 | 0.0297 | 0.0441 | 0.0585 | 67% |
| K–Br | 3.362 | 2 | 0.0073 | 0.0144 | 0.0266 | 0.0393 | 0.0585 | 0.0778 | 58% |
| K–Br | 3.417 | 2 | 0.0073 | 0.0151 | 0.0281 | 0.0415 | 0.0618 | 0.0822 | 46% |
| K–Br | 3.696 | 2 | 0.0125 | 0.0360 | 0.0698 | 0.1041 | 0.1557 | 0.2074 | 12% |
| K–Br | 4.213 | 2 | 0.0101 | 0.0281 | 0.0540 | 0.0804 | 0.1201 | 0.1600 | 5% |
| K–Br | 4.296 | 2 | 0.0156 | 0.0524 | 0.1025 | 0.1532 | 0.2293 | 0.3055 | −15% |
| Lu–Br | 2.653 | 2 | 0.0017 | 0.0020 | 0.0030 | 0.0042 | 0.0061 | 0.0080 | 92% |
| Lu–Br | 2.665 | 2 | 0.0017 | 0.0021 | 0.0032 | 0.0045 | 0.0066 | 0.0086 | 91% |
| Lu–Br | 2.730 | 2 | 0.0019 | 0.0024 | 0.0038 | 0.0054 | 0.0078 | 0.0104 | 88% |
| Lu–Br | 2.746 | 2 | 0.0020 | 0.0025 | 0.0041 | 0.0058 | 0.0085 | 0.0112 | 88% |
| Lu–Br | 2.803 | 2 | 0.0022 | 0.0030 | 0.0050 | 0.0072 | 0.0106 | 0.0141 | 86% |
| Lu–Br | 2.829 | 2 | 0.0023 | 0.0032 | 0.0055 | 0.0079 | 0.0116 | 0.0154 | 84% |

Where a shell is narrow, a measurement sees its thermal σ² and the static variance of its lengths added together. By kind, and split at any gap of over 0.2 Å, these are:

| Pair | Contacts in the primitive cell | Mean length (Å) | Static variance (Å²) | Thermal σ² at 20 K (Å²) | At 300 K | Range of lengths (Å) | Range of σ² at 300 K |
| --- | --- | --- | --- | --- | --- | --- | --- |
| K–Br from 3.26 Å | 12 | 3.320 | 0.0029 | 0.0065 | 0.0317 | 3.261 to 3.417 | 0.0229 to 0.0415 |
| K–Br from 3.70 Å | 2 | 3.696 | 0.0000 | 0.0125 | 0.1041 | 3.696 to 3.696 | 0.1041 to 0.1041 |
| K–Br from 4.21 Å | 4 | 4.255 | 0.0017 | 0.0128 | 0.1168 | 4.213 to 4.296 | 0.0804 to 0.1532 |
| Lu–Br | 12 | 2.738 | 0.0042 | 0.0020 | 0.0058 | 2.653 to 2.829 | 0.0042 to 0.0079 |

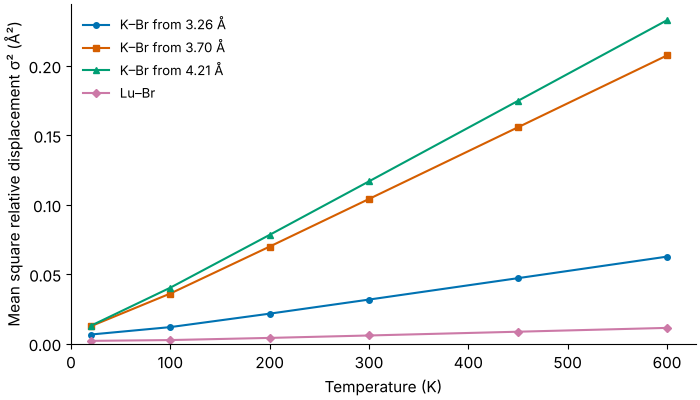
The mean σ² of each kind of near contact in S5. A stiff bond has a small value that rises slowly.

#### Pair distribution

Every pair within 13.5 Å adds a Gaussian of variance σ² at its distance. With ρᵢⱼ(r) the pairs of two elements per Å and per atom, each counted from both of its atoms, ρ the atoms per Å³ and w an element's weight, G(r) = Σ wᵢ·wⱼ·ρᵢⱼ(r)/(⟨w⟩²·r) − 4πr·ρ. Here ρ = 1/33.153. For X-rays w is taken as the atomic number, and for neutrons it is the natural element's scattering length in pymatgen's table. At 300 K, in 1/Å²:

| r (Å) | X-rays | neutrons |
| --- | --- | --- |
| 1.20 | −0.45 | −0.45 |
| 1.30 | −0.49 | −0.49 |
| 1.40 | −0.53 | −0.53 |
| 1.50 | −0.57 | −0.57 |
| 1.60 | −0.61 | −0.61 |
| 1.70 | −0.64 | −0.64 |
| 1.80 | −0.68 | −0.68 |
| 1.90 | −0.72 | −0.72 |
| 2.00 | −0.76 | −0.76 |
| 2.10 | −0.80 | −0.80 |
| 2.20 | −0.83 | −0.83 |
| 2.30 | −0.87 | −0.87 |
| 2.40 | −0.91 | −0.91 |
| 2.50 | −0.78 | −0.82 |
| 2.60 | 1.31 | 0.67 |
| 2.70 | 3.80 | 2.45 |
| 2.80 | 2.51 | 1.52 |
| 2.90 | 0.26 | −0.09 |
| 3.00 | −0.79 | −0.79 |
| 3.10 | −0.83 | −0.71 |
| 3.20 | −0.67 | −0.47 |
| 3.30 | −0.60 | −0.36 |
| 3.40 | −0.67 | −0.44 |
| 3.50 | −0.66 | −0.41 |
| 3.60 | −0.29 | 0.11 |
| 3.70 | 0.38 | 1.05 |
| 3.80 | 0.89 | 1.75 |
| 3.90 | 1.09 | 1.90 |
| 4.00 | 1.32 | 1.76 |
| 4.10 | 1.38 | 1.39 |
| 4.20 | 0.71 | 0.70 |
| 4.30 | −0.09 | 0.02 |
| 4.40 | −0.49 | −0.41 |
| 4.50 | −0.67 | −0.67 |
| 4.60 | −0.76 | −0.83 |
| 4.70 | −0.79 | −0.91 |
| 4.80 | −0.82 | −0.96 |
| 4.90 | −0.87 | −1.01 |
| 5.00 | −0.91 | −1.05 |
| 5.10 | −0.89 | −1.03 |
| 5.20 | −0.75 | −0.90 |
| 5.30 | −0.42 | −0.52 |
| 5.40 | 0.07 | 0.10 |
| 5.50 | 0.21 | 0.27 |
| 5.60 | −0.08 | −0.10 |
| 5.70 | −0.29 | −0.31 |
| 5.80 | −0.38 | −0.36 |
| 5.90 | −0.38 | −0.33 |
| 6.00 | −0.18 | −0.18 |
| 6.10 | 0.19 | 0.10 |
| 6.20 | 0.58 | 0.40 |
| 6.30 | 0.83 | 0.64 |
| 6.40 | 0.96 | 0.83 |
| 6.50 | 1.05 | 1.00 |
| 6.60 | 1.06 | 1.09 |
| 6.70 | 0.84 | 0.95 |
| 6.80 | 0.34 | 0.54 |
| 6.90 | −0.26 | 0.01 |
| 7.00 | −0.71 | −0.44 |
| 7.10 | −0.88 | −0.67 |
| 7.20 | −0.77 | −0.64 |
| 7.30 | −0.44 | −0.40 |
| 7.40 | −0.01 | −0.01 |
| 7.50 | 0.40 | 0.40 |
| 7.60 | 0.65 | 0.69 |
| 7.70 | 0.69 | 0.78 |
| 7.80 | 0.55 | 0.65 |
| 7.90 | 0.30 | 0.35 |
| 8.00 | 0.03 | −0.01 |

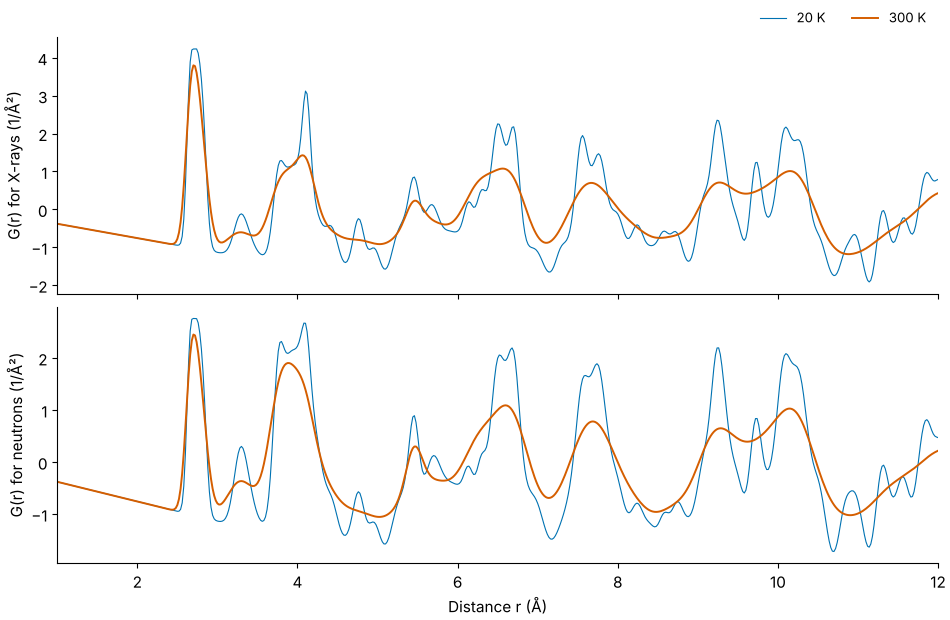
The reduced pair distribution function of S5 at 20 and 300 K, weighted for X-rays and for neutrons. The peaks' widths come from harmonic vibration alone, with no instrument's blur.

#### Kinetic energies and isotopes

An atom's kinetic energy K is half of its share of every mode's energy, and its mean force constant is its mass times its mean square angular frequency. K exceeds the classical 3kT/2 by an amount that, when hot, goes as the force constant over the mass, so among one element's sites the stiffest draws the heavy isotopes most. Modes too soft to count elsewhere are given their classical energy here. For a nominal isotope one unit heavier than the element's mean mass m, whether or not it has one, ln β = (K/kT − 3/2)/(m + 1), to first order in the mass. For the first site below at 300 K that is (39.555/25.852 − 1.5)/(39.10 + 1) = 0.75×10⁻³. Between two phases at equilibrium the difference of their 1000 ln β is the vibrational part of the fractionation, per thousand. In the heaviest elements the nucleus's size matters more.

| Element | Atoms | Nearest neighbour (Å) | K at 20 K (meV) | K at 300 K | K at 600 K | Force constant (N/m) | 1000 ln β at 300 K | At 600 K |
| --- | --- | --- | --- | --- | --- | --- | --- | --- |
| K | 2 | 3.261 | 9.152 | 39.555 | 77.946 | 24 | 0.75 | 0.19 |
| Br | 2 | 2.730 | 10.259 | 39.849 | 78.095 | 68 | 0.51 | 0.13 |
| Br | 2 | 2.746 | 10.261 | 39.820 | 78.080 | 67 | 0.50 | 0.13 |
| Br | 2 | 2.665 | 8.622 | 39.603 | 77.972 | 53 | 0.39 | 0.10 |
| Br | 2 | 2.653 | 9.147 | 39.691 | 78.016 | 58 | 0.44 | 0.11 |
| Lu | 2 | 2.653 | 10.055 | 39.907 | 78.125 | 158 | 0.25 | 0.06 |

### Limits

As a test, six supercells were drawn from the harmonic phonons' own distribution of displacements, with zero-point motion. This is the rms force that the harmonic constants miss in them, as a share of the whole, at the first of 100, 300 and 600 K where it passes 40%. A large share need not shift an element's mean frequency much.

| T (K) | All atoms of S5 | K | Br | Lu |
| --- | --- | --- | --- | --- |
| 300 | 32% | 48% | 32% | 27% |
| 600 | 44% | 65% | 43% | 39% |

The motion is harmonic, so the peaks are symmetric. These values have no error bar of their own. With the force constants interpolated between the supercell's own wave vectors, S5 has imaginary modes down to 0.60i THz, which are left out of any sum that meets them. At q = (0, 1/2, 1/2) in the conventional cell's reciprocal axes, interpolation gives 0.60i THz, and a supercell that holds that wave vector gives 0.41 THz. So that mode is an artefact of the interpolation. False softness tends to overstate the atoms' thermal motion, and makes other values that hang on the lowest modes less sure. In S5 44% of the rms force at 600 K isn't harmonic, so its values at that temperature and above are rough. For K in S5 48% of the rms force isn't harmonic at 300 K, so that element's motion is rough from there. No separate long-range electric term is added to the phonons, so the splitting of longitudinal from transverse optical modes is missing at Γ and rough near it.

## Optical properties of KLuBr4 in polymorph S5

It is one ordered structure, in space group P-1.

#### Set-up

The cell has 12 atoms, and these vectors in Å, which fix the axes x, y and z and all fractional coordinates: a₁ = (6.7305, 0.0125, 0.0022); a₂ = (-3.1331, 6.8495, 0.0166); a₃ = (-2.1333, -2.5495, 8.6181). The ground state is that of r²SCAN+rVV10 in VASP, at 600 eV on a 4×4×3 mesh, with 124 valence electrons.

```
       N       E                     dE             d eps       ncg     rms          rms(c)
DAV:   1    -0.220079013868E+03   -0.22008E+03   -0.26433E+00  5430   0.119E+01    0.132E+00
DAV:   2    -0.220067828822E+03    0.11185E-01   -0.24774E-01  6735   0.547E+00    0.964E-01
DAV:   3    -0.220067255373E+03    0.57345E-03   -0.35004E-02  6015   0.102E+00    0.522E-01
DAV:   4    -0.220068169552E+03   -0.91418E-03   -0.78600E-03  7485   0.584E-01    0.140E-01
DAV:   5    -0.220068790173E+03   -0.62062E-03   -0.16181E-03  6225   0.358E-01    0.863E-02
DAV:   6    -0.220068818174E+03   -0.28001E-04   -0.27508E-04  6045   0.106E-01    0.300E-02
DAV:   7    -0.220068906991E+03   -0.88817E-04   -0.68700E-05  6450   0.787E-02    0.112E-02
DAV:   8    -0.220068891248E+03    0.15743E-04   -0.18013E-05  4860   0.205E-02    0.555E-03
DAV:   9    -0.220068892777E+03   -0.15288E-05   -0.25754E-06  3210   0.128E-02
   1 F= -.22006889E+03 E0= -.22006889E+03  d E =-.734892E-11
```

Its density was then held while many empty bands were found on other meshes. ε₂ is the sum of the squared dipoles of all the vertical transitions at each energy, integrated by tetrahedra, and ε₁ follows from it by the Kramers–Kronig relation. This treats electrons and holes as independent, so it has no excitons, no local fields and no transitions that need a phonon. These are the optical run's main settings.

```
ENCUT = 600
NBANDS = 185
ISMEAR = -5
SIGMA = 0.03
METAGGA = R2SCAN
LUSE_VDW = True
BPARAM = 11.95
CPARAM = 0.0093
ICHARG = 11
LOPTICS = True
OMEGAMAX = 120
NEDOS = 12001
CSHIFT = 1e-06
```

#### Convergence

On the 4×4×3 mesh VASP's real part begins with the static tensor:

```
  frequency dependent      REAL DIELECTRIC FUNCTION (independent particle, no local field effects) density-density
     E(ev)        X           Y           Z          XY          YZ          ZX
    0.000000    3.414913    3.390573    3.440709    0.007490    0.006831   -0.012666
```

On the 5×5×4 mesh VASP's real part begins with the static tensor:

```
  frequency dependent      REAL DIELECTRIC FUNCTION (independent particle, no local field effects) density-density
     E(ev)        X           Y           Z          XY          YZ          ZX
    0.000000    3.416918    3.393373    3.442386    0.007147    0.007069   -0.012379
```

| Mesh | Distinct points | Bands | Complete to (eV) | Least direct gap (eV) | ε₁(0) along x | Along y | Along z | Mean |
| --- | --- | --- | --- | --- | --- | --- | --- | --- |
| 4×4×3 | 26 | 200 | 27.46 | 4.795 | 3.415 | 3.391 | 3.441 | 3.415 |
| 5×5×4 | 51 | 210 | 28.75 | 4.762 | 3.417 | 3.393 | 3.442 | 3.418 |

A run is complete up to its top band's lowest level, measured from the valence top. VASP rounds the number of bands up to suit its processors, so two meshes can have unlike numbers. The finer mesh is the one used from here on. As a check, the static limit was also summed directly from the dipoles at the mesh's points, as ε = 1 + (8π e²/V) Σ w r²/ΔE, where r² is the squared dipole as a mean over x, y and z, with e² = 14.400 eV Å, V = 397.97 Å³ and w each point's weight with its spins. That gives 3.419, against 3.418 from VASP. Up to 25 eV, where both runs are complete, this sum is 3.358 on the coarser mesh and 3.357 on the finer. The table shows how this sum and the oscillator strengths build up with the transitions' energy.

| Up to (eV) | ε₁(0) so far | Electrons' worth of strength |
| --- | --- | --- |
| 5 | 1.007 | 0.05 |
| 6 | 1.391 | 3.53 |
| 7 | 1.661 | 6.74 |
| 8 | 1.974 | 11.88 |
| 9 | 2.323 | 19.13 |
| 10 | 2.577 | 25.70 |
| 11 | 2.751 | 31.22 |
| 12 | 2.880 | 36.12 |
| 14 | 3.064 | 45.02 |
| 16 | 3.168 | 51.63 |
| 18 | 3.227 | 56.56 |
| 20 | 3.272 | 61.24 |
| 22 | 3.316 | 66.92 |
| 24 | 3.349 | 71.90 |
| 26 | 3.363 | 74.44 |
| 28 | 3.372 | 76.16 |
| 30 | 3.376 | 77.26 |
| all | 3.419 | 91.76 |

A complete set of bands would give about the cell's 124 electrons, so 32 are missing, all in transitions above 28.75 eV. One electron's strength at the energy ΔE adds (4π e² ħ²/mV)/ΔE² = 3.46 eV²/ΔE² to the static permittivity. So the permittivity here is too low, by at most 32 × 3.46/28.75² = 0.14, and by less as far as those transitions lie higher.

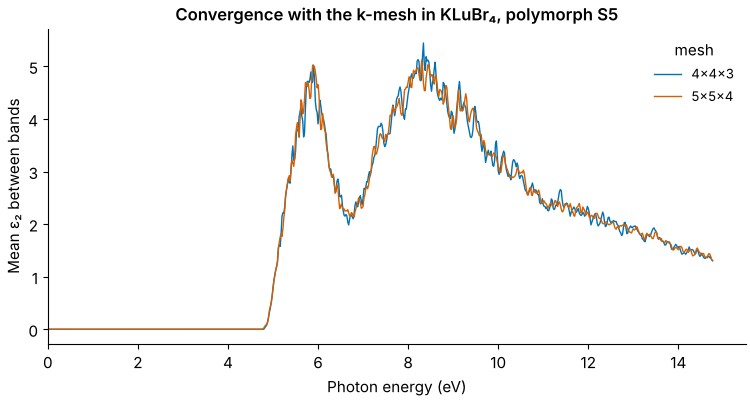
The mean ε₂ of transitions between bands on each k-mesh, as calculated, with no shift and no further smoothing.

#### The gap

The band edges were sought on the finer mesh and in a further run at the held density, at Γ and at the band edges' own points. These are VASP's levels in eV round the gap, where the edges and the least direct gap lie.

```
 k-point     2 :       0.0000    0.0000    0.0000
  band No.  band energies     occupation
     61      -0.8881      2.00000
     62      -0.7510      2.00000
     63       4.2303      0.00000
     64       4.2684      0.00000
 k-point     1 :      -0.4000    0.2000    0.5000
  band No.  band energies     occupation
     61      -0.9294      2.00000
     62      -0.8693      2.00000
     63       3.8929      0.00000
     64       4.0271      0.00000
```

So r²SCAN+rVV10 has the valence top at Γ and the conduction bottom at (-0.4, 0.2, 0.5), and its gap is 3.8929 − (-0.7510) = 4.644 eV. The least direct gap is 4.762 eV, at (-0.4, 0.2, 0.5).

A semilocal functional tends to make gaps too narrow, so the levels were calculated again in the hybrid HSE06. A gap needs fewer k-points than a spectrum does. It was run at 500 eV on a 3×2×2 mesh, with the band edges' own points added at no weight where the mesh lacks them. r²SCAN was run first with the same settings and no rVV10, to give the starting orbitals and a gap to compare with.

```
 k-point     1 :       0.0000    0.0000    0.0000
  band No.  band energies     occupation
     61      -0.8774      2.00000
     62      -0.7421      2.00000
     63       4.2603      0.00000
     64       4.2996      0.00000
 k-point     9 :       0.5000   -0.2500    0.3333
  band No.  band energies     occupation
     61      -0.9501      2.00000
     62      -0.8920      2.00000
     63       3.9338      0.00000
     64       4.0391      0.00000
```

Its gap is 3.9338 − (-0.7421) = 4.676 eV, and its least direct gap among these few points 4.826 eV. The hybrid then took these settings and cycles.

```
ENCUT = 500
NBANDS = 78
GGA = PE
LHFCALC = True
HFSCREEN = 0.20787
PRECFOCK = Fast
```

```
       N       E                     dE             d eps       ncg     rms          rms(c)
DAV:   1    -0.592611459969E+02   -0.59261E+02   -0.17316E+00  2136   0.365E+01    0.188E+00
DAV:   2    -0.593296381706E+02   -0.68492E-01   -0.66546E-01  1800   0.390E+00    0.161E+00
DAV:   3    -0.593270325949E+02    0.26056E-02   -0.41139E-02  2610   0.150E+00    0.113E+00
DAV:   4    -0.593234663665E+02    0.35662E-02   -0.49568E-03  1854   0.554E-01    0.818E-01
DAV:   5    -0.593217393120E+02    0.17271E-02   -0.17625E-03  1608   0.304E-01    0.596E-01
DAV:   6    -0.593208853830E+02    0.85393E-03   -0.74844E-04  1248   0.187E-01    0.441E-01
DAV:   7    -0.593204395405E+02    0.44584E-03   -0.38198E-04  1104   0.149E-01    0.326E-01
DAV:   8    -0.593202114853E+02    0.22806E-03   -0.27195E-04   996   0.156E-01    0.241E-01
DAV:   9    -0.593201107962E+02    0.10069E-03   -0.35245E-04   990   0.145E-01
   1 F= -.59320111E+02 E0= -.59320111E+02  d E =-.265685E-45
```

These are its levels at every point that was run.

```
 k-point     1 :       0.0000    0.0000    0.0000
  band No.  band energies     occupation
     61      -1.3303      2.00000
     62      -1.1919      2.00000
     63       4.5591      0.00000
     64       4.6341      0.00000
 k-point     2 :       0.3333    0.0000    0.0000
  band No.  band energies     occupation
     61      -1.4512      2.00000
     62      -1.4084      2.00000
     63       4.3088      0.00000
     64       4.4649      0.00000
 k-point     3 :       0.0000    0.5000    0.0000
  band No.  band energies     occupation
     61      -1.5186      2.00000
     62      -1.2758      2.00000
     63       4.6721      0.00000
     64       4.6879      0.00000
 k-point     4 :       0.3333    0.5000    0.0000
  band No.  band energies     occupation
     61      -1.4565      2.00000
     62      -1.3348      2.00000
     63       4.3970      0.00000
     64       4.4919      0.00000
 k-point     5 :       0.0000    0.0000    0.5000
  band No.  band energies     occupation
     61      -1.3250      2.00000
     62      -1.2383      2.00000
     63       4.6163      0.00000
     64       4.6427      0.00000
 k-point     6 :       0.3333    0.0000    0.5000
  band No.  band energies     occupation
     61      -1.4404      2.00000
     62      -1.3184      2.00000
     63       4.2995      0.00000
     64       4.4089      0.00000
 k-point     7 :       0.0000    0.5000    0.5000
  band No.  band energies     occupation
     61      -1.4938      2.00000
     62      -1.4081      2.00000
     63       4.5788      0.00000
     64       4.6590      0.00000
 k-point     8 :       0.3333    0.5000    0.5000
  band No.  band energies     occupation
     61      -1.4250      2.00000
     62      -1.3125      2.00000
     63       4.3898      0.00000
     64       4.4038      0.00000
 k-point     9 :       0.5000   -0.2500    0.3333
  band No.  band energies     occupation
     61      -1.4078      2.00000
     62      -1.3511      2.00000
     63       4.2447      0.00000
     64       4.3527      0.00000
```

The valence top lies at Γ and the conduction bottom at (0.5, -0.25, 0.333), so the gap is 4.2447 − (-1.1919) = 5.437 eV. Among these points the least direct gap is 5.596 eV, at (0.5, -0.25, 0.333). At the same settings the hybrid thus changes the gap by +0.761 eV. Those settings, with no rVV10, a lower cutoff and fewer points, take the gap from r²SCAN+rVV10's 4.644 to 4.676 eV, which no error bar here covers. Against the gap of the spectrum's own bands, HSE06's lies 5.4366 − 4.6439 = 0.7927 eV higher. Moving all their empty levels up by that puts their least direct gap at 4.762 + 0.793 = 5.55 eV.

For an error bar both were run again on a 2×2×1 mesh. First r²SCAN, then HSE06:

```
 k-point     1 :       0.0000    0.0000    0.0000
  band No.  band energies     occupation
     61      -0.8682      2.00000
     62      -0.7306      2.00000
     63       4.2571      0.00000
     64       4.2963      0.00000
 k-point     5 :       0.5000   -0.2500    0.3333
  band No.  band energies     occupation
     61      -0.9398      2.00000
     62      -0.8810      2.00000
     63       3.9313      0.00000
     64       4.0369      0.00000
```

```
 k-point     1 :       0.0000    0.0000    0.0000
  band No.  band energies     occupation
     61      -1.3248      2.00000
     62      -1.1862      2.00000
     63       4.5642      0.00000
     64       4.6367      0.00000
 k-point     5 :       0.5000   -0.2500    0.3333
  band No.  band energies     occupation
     61      -1.3943      2.00000
     62      -1.3386      2.00000
     63       4.2435      0.00000
     64       4.3507      0.00000
```

Here the gaps are 3.9313 − (-0.7306) = 4.662 eV and 4.2435 − (-1.1862) = 5.430 eV, so the hybrid's change is +0.768 eV. HSE06's gaps on the two meshes differ by |5.4366 − 5.4297| = 0.0069 eV.

Heavy atoms' orbitals make up part of the band edges, so r²SCAN was also run with spinors and spin–orbit coupling, self-consistently on a 2×2×2 mesh with the band edges' own points added. These are the edges without the coupling, and then with it, where each level holds one electron.

```
 k-point     1 :       0.0000    0.0000    0.0000
  band No.  band energies     occupation
     61      -0.8765      2.00000
     62      -0.7409      2.00000
     63       4.2599      0.00000
     64       4.2992      0.00000
 k-point     9 :       0.5000   -0.2500    0.3333
  band No.  band energies     occupation
     61      -0.9490      2.00000
     62      -0.8909      2.00000
     63       3.9333      0.00000
     64       4.0387      0.00000
```

```
 k-point     1 :       0.0000    0.0000    0.0000
  band No.  band energies     occupation
    121      -0.8087      1.00000
    122      -0.8087      1.00000
    123      -0.6454      1.00000
    124      -0.6454      1.00000
    125       4.2119      0.00000
    126       4.2119      0.00000
    127       4.2646      0.00000
    128       4.2646      0.00000
 k-point     9 :       0.5000   -0.2500    0.3333
  band No.  band energies     occupation
    121      -0.8943      1.00000
    122      -0.8943      1.00000
    123      -0.8203      1.00000
    124      -0.8203      1.00000
    125       3.9094      0.00000
    126       3.9094      0.00000
    127       4.0153      0.00000
    128       4.0153      0.00000
```

The gap goes from 3.9333 − (-0.7409) = 4.674 eV to 3.9094 − (-0.6454) = 4.555 eV, a change of -0.119 eV. Added to HSE06's gap, that gives 5.32 eV. The spectrum below leaves the coupling out.

#### Which transitions are allowed

A transition's oscillator strength along an axis is f = ΔE |r|² / (ħ²/2m), with r the dipole between its two states, read from VASP's file WAVEDER. It is added up over degenerate levels, for one spin. ħ²/2m is 3.810 eV Å². Here and below, physical constants are CODATA's. V1 is the highest filled band and C1 the lowest empty one. Here a transition counts as allowed if f reaches 0.05 along some axis, as forbidden if it stays under 0.001, and as weak in between. These are the lowest at the points of the further run, among those from at most the 11 highest filled bands to at most the 7 lowest empty ones, with r²SCAN+rVV10's own energies.

At (-0.4, 0.2, 0.5):

| ΔE (eV) | From | To | r² along x, y, z (Å²) | f along x | f along y | f along z | Kind |
| --- | --- | --- | --- | --- | --- | --- | --- |
| 4.762 | V1 (Br p 96%) | C1 (Lu d 80%) | 0.0102, 0.0005, 0.0002 | 0.0128 | 0.0006 | 0.0002 | weak |
| 4.822 | V2 (Br p 97%) | C1 (Lu d 80%) | 0.0104, 0.0063, 0.0079 | 0.0132 | 0.0080 | 0.0100 | weak |
| 4.896 | V1 (Br p 96%) | C2 (Lu d 78% and Br p 11%) | 0.1022, 0.0001, 0.0047 | 0.1313 | 0.0001 | 0.0061 | allowed |
| 4.957 | V2 (Br p 97%) | C2 (Lu d 78% and Br p 11%) | 0.0008, 0.0029, 0.0018 | 0.0011 | 0.0038 | 0.0024 | weak |
| 5.005 | V3 (Br p 95%) | C1 (Lu d 80%) | 0.0014, 0.0861, 0.0067 | 0.0018 | 0.1132 | 0.0089 | allowed |
| 5.065 | V4 (Br p 95%) | C1 (Lu d 80%) | 0.0044, 0.0928, 0.0018 | 0.0059 | 0.1233 | 0.0024 | allowed |
| 5.104 | V5 (Br p 95%) | C1 (Lu d 80%) | 0.0139, 0.0002, 0.0908 | 0.0186 | 0.0003 | 0.1216 | allowed |
| 5.139 | V3 (Br p 95%) | C2 (Lu d 78% and Br p 11%) | 0.0020, 0.0076, 0.0000 | 0.0027 | 0.0102 | 0.0000 | weak |
| 5.190 | V6 (Br p 95%) | C1 (Lu d 80%) | 0.0054, 0.0702, 0.0343 | 0.0073 | 0.0956 | 0.0467 | allowed |
| 5.199 | V4 (Br p 95%) | C2 (Lu d 78% and Br p 11%) | 0.0075, 0.0187, 0.0706 | 0.0102 | 0.0255 | 0.0963 | allowed |
| 5.238 | V5 (Br p 95%) | C2 (Lu d 78% and Br p 11%) | 0.0744, 0.0097, 0.1483 | 0.1022 | 0.0133 | 0.2039 | allowed |
| 5.266 | V1 (Br p 96%) | C3 (Lu d 82%) | 0.0070, 0.0678, 0.0105 | 0.0097 | 0.0937 | 0.0145 | allowed |

At Γ:

| ΔE (eV) | From | To | r² along x, y, z (Å²) | f along x | f along y | f along z | Kind |
| --- | --- | --- | --- | --- | --- | --- | --- |
| 4.981 | V1 (Br p 95%) | C1 (Lu d 81%) | 0.2763, 0.0001, 0.0000 | 0.3612 | 0.0001 | 0.0000 | allowed |
| 5.019 | V1 (Br p 95%) | C2 (Lu d 82%) | 0.0000, 0.0000, 0.0000 | 0.0000 | 0.0000 | 0.0000 | forbidden |
| 5.118 | V2 (Br p 97%) | C1 (Lu d 81%) | 0.0000, 0.0000, 0.0000 | 0.0000 | 0.0000 | 0.0000 | forbidden |
| 5.150 | V1 (Br p 95%) | C3 (Lu d 79% and Br p 12%) | 0.0155, 0.0013, 0.1492 | 0.0209 | 0.0018 | 0.2016 | allowed |
| 5.156 | V2 (Br p 97%) | C2 (Lu d 82%) | 0.0579, 0.2087, 0.0106 | 0.0783 | 0.2824 | 0.0144 | allowed |
| 5.188 | V3 (Br p 93%) | C1 (Lu d 81%) | 0.0027, 0.0278, 0.0301 | 0.0037 | 0.0378 | 0.0409 | weak |
| 5.226 | V3 (Br p 93%) | C2 (Lu d 82%) | 0.0000, 0.0000, 0.0000 | 0.0000 | 0.0000 | 0.0000 | forbidden |
| 5.230 | V1 (Br p 95%) | C4 (K s 36%, Br s 30%, Lu d 15% and Lu s 14%) | 0.3297, 0.2604, 0.0436 | 0.4526 | 0.3574 | 0.0598 | allowed |
| 5.253 | V4 (Br p 93%) | C1 (Lu d 81%) | 0.1317, 0.0525, 0.0084 | 0.1816 | 0.0723 | 0.0116 | allowed |
| 5.287 | V2 (Br p 97%) | C3 (Lu d 79% and Br p 12%) | 0.0000, 0.0000, 0.0000 | 0.0000 | 0.0000 | 0.0000 | forbidden |
| 5.291 | V4 (Br p 93%) | C2 (Lu d 82%) | 0.0000, 0.0000, 0.0000 | 0.0000 | 0.0000 | 0.0000 | forbidden |
| 5.356 | V3 (Br p 93%) | C3 (Lu d 79% and Br p 12%) | 0.0613, 0.0578, 0.1660 | 0.0862 | 0.0812 | 0.2333 | allowed |

At (0.5, -0.25, 0.333):

| ΔE (eV) | From | To | r² along x, y, z (Å²) | f along x | f along y | f along z | Kind |
| --- | --- | --- | --- | --- | --- | --- | --- |
| 4.805 | V1 (Br p 98%) | C1 (Lu d 80%) | 0.0001, 0.0019, 0.0088 | 0.0001 | 0.0024 | 0.0111 | weak |
| 4.864 | V2 (Br p 96%) | C1 (Lu d 80%) | 0.0159, 0.0055, 0.0023 | 0.0202 | 0.0071 | 0.0029 | weak |
| 4.912 | V1 (Br p 98%) | C2 (Lu d 78% and Br p 12%) | 0.0093, 0.0110, 0.0097 | 0.0120 | 0.0141 | 0.0126 | weak |
| 4.971 | V2 (Br p 96%) | C2 (Lu d 78% and Br p 12%) | 0.0956, 0.0002, 0.0304 | 0.1247 | 0.0003 | 0.0396 | allowed |
| 4.977 | V3 (Br p 95%) | C1 (Lu d 80%) | 0.0224, 0.0034, 0.0100 | 0.0293 | 0.0044 | 0.0130 | weak |
| 5.067 | V4 (Br p 95%) | C1 (Lu d 80%) | 0.0036, 0.0363, 0.0120 | 0.0049 | 0.0483 | 0.0160 | weak |
| 5.084 | V3 (Br p 95%) | C2 (Lu d 78% and Br p 12%) | 0.0104, 0.0001, 0.1321 | 0.0138 | 0.0002 | 0.1762 | allowed |
| 5.148 | V5 (Br p 95%) | C1 (Lu d 80%) | 0.0090, 0.1671, 0.0637 | 0.0122 | 0.2258 | 0.0860 | allowed |
| 5.175 | V4 (Br p 95%) | C2 (Lu d 78% and Br p 12%) | 0.0132, 0.0058, 0.0000 | 0.0179 | 0.0079 | 0.0001 | weak |
| 5.234 | V6 (Br p 95%) | C1 (Lu d 80%) | 0.0119, 0.0026, 0.0016 | 0.0163 | 0.0035 | 0.0022 | weak |
| 5.255 | V5 (Br p 95%) | C2 (Lu d 78% and Br p 12%) | 0.0595, 0.0022, 0.0270 | 0.0820 | 0.0030 | 0.0372 | allowed |
| 5.341 | V6 (Br p 95%) | C2 (Lu d 78% and Br p 12%) | 0.0212, 0.0217, 0.0573 | 0.0298 | 0.0305 | 0.0803 | allowed |

The lowest transition, at (-0.4, 0.2, 0.5), goes from Br p 96% to Lu d 80%. It is weak, with f = 0.013 along x. The lowest allowed one at the points listed lies 0.134 eV higher, at (-0.4, 0.2, 0.5).

#### The spectrum

These are rows of VASP's imaginary part, every 0.1 eV and then every 0.5, on the 5×5×4 mesh, from just under the gap, before any shift.

```
  frequency dependent IMAGINARY DIELECTRIC FUNCTION (independent particle, no local field effects) density-density
     E(ev)      X         Y         Z        XY        YZ        ZX
    4.500000    0.000000    0.000000    0.000000    0.000000    0.000000    0.000000
    4.600000    0.000000    0.000000    0.000000    0.000000    0.000000    0.000000
    4.700000    0.000000    0.000000    0.000000    0.000000    0.000000    0.000000
    4.800000    0.030865    0.012185    0.035956   -0.010233   -0.010824    0.001254
    4.900000    0.278079    0.136270    0.184881   -0.039718   -0.061770   -0.020479
    5.000000    0.922485    0.697797    0.704972   -0.053161   -0.318932   -0.154075
    5.100000    1.111241    1.400382    1.323464   -0.119434   -0.354347   -0.310772
    5.200000    1.462806    1.737237    1.967732    0.099051   -0.181510   -0.577603
    5.300000    2.920269    2.107901    2.824618    0.137227   -0.141323   -0.644206
    5.400000    4.120525    2.258267    2.819396   -0.043446    0.171572   -0.113168
    5.500000    4.662075    2.658483    3.795547    0.670261    0.370738    0.331589
    5.600000    4.930533    2.834187    4.122385    0.448816    0.106515    0.131610
    5.700000    5.772925    3.250420    4.072082    0.000787    0.225165    0.257299
    5.800000    4.819885    3.873900    4.928539    0.010537    0.175004    0.048379
    5.900000    4.006796    5.585547    5.401060    0.509627   -0.448034   -0.149445
    6.000000    3.115583    5.320220    5.541312    0.577214    0.161271   -0.346368
    6.100000    2.730069    4.917035    4.765793    0.215524    0.490223   -0.346696
    6.200000    2.443933    4.298998    3.402949    0.212840    0.290673   -0.202192
    6.300000    2.110897    3.442980    3.011354    0.162523    0.054430   -0.035581
    6.400000    2.203670    2.863687    2.806334   -0.062629   -0.139488    0.001515
    6.500000    2.086830    2.716570    2.236408   -0.198486   -0.010517    0.066010
    6.600000    2.136512    2.421191    2.182829   -0.168068    0.127606    0.100718
    6.700000    1.977722    2.249842    2.221896   -0.065017    0.001979    0.034846
    6.800000    2.024720    2.198333    2.150394   -0.034914   -0.163700   -0.059434
    6.900000    2.333507    2.541376    2.621692   -0.423029   -0.116898    0.055290
    7.000000    2.510318    2.119714    2.310551   -0.260238    0.000665    0.068641
    7.100000    2.906689    2.168388    2.899498   -0.129846    0.117851    0.197901
    7.200000    3.891187    2.406883    3.686860   -0.177980    0.338815    0.604745
    7.300000    3.868110    2.857304    3.291760   -0.514422    0.314993    0.347711
    7.400000    4.548784    3.344185    3.186137   -0.274548    0.101328    0.051682
    7.500000    4.414997    3.478934    3.304892    0.222496   -0.160019    0.072539
    7.600000    4.910584    3.892105    3.587577    0.161468   -0.032277    0.168247
    7.700000    4.255634    3.950337    4.103037    0.040047   -0.175820    0.052798
    7.800000    4.335078    4.797518    4.135895   -0.050338    0.039033   -0.164997
    7.900000    3.958493    4.596659    4.397944   -0.218819   -0.231191   -0.163241
    8.000000    4.055874    5.120077    4.963311    0.024983   -0.329579    0.197819
    8.100000    4.065103    5.419366    4.911891    0.160163    0.019620    0.306194
    8.200000    4.713649    5.329644    4.807554   -0.205903    0.148659    0.089715
    8.300000    5.353624    5.286135    4.753917   -0.239133    0.544548    0.128776
    8.400000    5.001383    4.884656    4.468168   -0.135569    0.031919   -0.366345
    8.500000    5.094150    4.855260    4.489799   -0.113248    0.095242   -0.252666
    8.600000    5.164213    4.725843    4.643342   -0.456004    0.360835   -0.106109
    8.700000    4.765877    4.629875    4.385280   -0.155434   -0.067164   -0.178693
    8.800000    4.666279    4.403260    3.946147   -0.189541   -0.027604    0.283029
    8.900000    4.030761    4.300107    4.237331   -0.048047   -0.289295    0.227108
    9.000000    4.004098    4.183320    4.005481   -0.087807   -0.152262    0.230682
    9.100000    4.367855    4.298944    4.525221   -0.213151    0.021171    0.161211
    9.200000    3.904401    3.928507    4.669322   -0.194042   -0.040443   -0.014595
    9.300000    4.419877    4.135816    4.669116   -0.230021    0.008278   -0.005433
    9.400000    3.994267    4.046930    4.439750   -0.025135   -0.025974    0.038004
    9.500000    3.968760    3.832433    4.319614   -0.079291   -0.082506    0.025908
    9.600000    3.457357    3.663128    3.955773   -0.122932    0.154483   -0.173300
    9.700000    3.491907    3.291280    3.833194   -0.008809    0.127652    0.026708
    9.800000    3.358535    3.130131    3.516745    0.202926    0.199811    0.270972
    9.900000    3.267806    3.093932    3.722015    0.202044    0.111446   -0.041669
   10.000000    2.793964    3.211347    3.237638    0.092583    0.118120   -0.000724
   10.100000    2.995163    3.521716    3.229042    0.017278    0.152850    0.020791
   10.200000    3.020750    3.120570    2.999938    0.044193    0.111583    0.121947
   10.300000    2.726133    3.111881    2.855212   -0.113415   -0.105295    0.090794
   10.400000    2.857860    3.144823    2.848150   -0.284187   -0.231537    0.109491
   10.500000    3.250524    2.883261    2.787835   -0.176108   -0.354683    0.218643
   10.600000    2.990777    2.837255    2.630332    0.137050   -0.099053    0.139754
   10.700000    2.768335    2.657149    2.628504   -0.033289   -0.050788    0.109305
   10.800000    2.391941    2.845512    2.672295    0.165333    0.074142    0.127050
   10.900000    2.506576    2.717618    2.751430   -0.028935   -0.137328    0.179087
   11.000000    2.358734    2.533574    2.430252    0.083723   -0.053945   -0.065958
   11.100000    2.088723    2.341928    2.436096    0.115839    0.068277   -0.033536
   11.200000    2.329849    2.239797    2.438247   -0.031353    0.093518    0.010388
   11.300000    2.231789    2.338917    2.552616    0.010544    0.169881    0.031445
   11.400000    2.292068    2.143959    2.416459    0.150613    0.101940    0.024992
   11.500000    2.289857    2.317045    2.503193    0.093253    0.142943    0.011260
   11.600000    2.314105    2.438250    2.456209    0.039592    0.124440    0.072467
   11.700000    2.108956    2.243700    2.089682    0.135804   -0.001288   -0.009351
   11.800000    2.380475    2.417154    2.408162    0.246018    0.079083    0.018348
   11.900000    2.223286    2.340248    2.257133    0.241518    0.009005   -0.090227
   12.000000    2.351087    2.307910    2.119126    0.164867    0.055643   -0.019181
   12.100000    2.385457    2.088708    1.894608    0.183289   -0.003149   -0.055448
   12.200000    2.341818    2.162647    2.111459    0.237963    0.066078   -0.122750
   12.300000    2.164532    1.993169    1.977573    0.114461   -0.003112   -0.089965
   12.400000    2.134032    2.041441    1.977770    0.045418   -0.113623   -0.069509
   12.500000    2.099858    1.985798    1.915197    0.022157   -0.068735   -0.072344
   12.600000    2.026502    1.842759    1.886840    0.011971    0.010396   -0.092838
   12.700000    1.931681    1.895924    2.088905   -0.079247   -0.009004   -0.047864
   12.800000    2.041018    1.918836    1.935330    0.027072   -0.106267   -0.057356
   12.900000    1.897877    1.915164    1.819053   -0.031564    0.001609   -0.087852
   13.000000    1.895824    1.935482    1.896960   -0.111216    0.012866   -0.008086
   13.100000    1.901965    1.974364    1.826197   -0.073391   -0.048850   -0.110160
   13.200000    1.797216    1.910965    1.794971   -0.018410   -0.055342   -0.056986
   13.300000    1.773122    1.955125    1.763439   -0.011914   -0.001853   -0.064323
   13.400000    1.776383    1.874556    1.627992   -0.038295    0.065068   -0.086998
   13.500000    1.858690    2.064645    1.654548    0.076982    0.056306   -0.081170
   13.600000    1.719391    1.761021    1.717293    0.073693   -0.013396   -0.044007
   13.700000    1.696239    1.621946    1.607021    0.052050   -0.157647    0.006076
   13.800000    1.725080    1.590030    1.589987   -0.061524   -0.093440    0.056923
   13.900000    1.562133    1.534692    1.434759   -0.061419   -0.068030    0.052743
   14.000000    1.616361    1.449857    1.437944   -0.039774   -0.081103    0.078614
   14.100000    1.596382    1.437367    1.439148   -0.068783   -0.008389    0.122783
   14.200000    1.586969    1.357263    1.593117   -0.017963   -0.069133    0.099559
   14.300000    1.459754    1.380147    1.427072   -0.001125   -0.083088    0.042336
   14.400000    1.562478    1.557282    1.464395   -0.046713   -0.085421   -0.023031
   14.500000    1.419480    1.435062    1.420750    0.007558   -0.006813    0.083415
   14.600000    1.317557    1.371733    1.418596    0.034358    0.070851    0.078801
   14.700000    1.404454    1.383873    1.501287    0.034757    0.132777    0.050552
   15.000000    1.092184    1.203373    1.239239    0.023080    0.004763    0.031546
   15.500000    0.966744    1.003188    1.089304    0.026603   -0.009038   -0.046253
   16.000000    0.846319    0.856913    0.875589   -0.088172   -0.038161   -0.064377
   16.500000    0.735054    0.724207    0.786349   -0.034057   -0.015148   -0.003501
   17.000000    0.763464    0.842867    0.754287   -0.018164   -0.035692   -0.014583
   17.500000    0.706006    0.758344    0.788168   -0.023668    0.022056   -0.016969
   18.000000    0.681299    0.711771    0.633044   -0.041176    0.012198    0.018474
   18.500000    0.680307    0.683502    0.666117    0.016899   -0.001961   -0.034553
   19.000000    0.762117    0.713873    0.735368   -0.021364   -0.036800   -0.089994
   19.500000    0.749046    0.774284    0.687989   -0.000774   -0.059909   -0.024517
   20.000000    0.577746    0.581797    0.541069    0.000913   -0.003572    0.016010
   20.500000    0.479551    0.458326    0.480120   -0.002827   -0.000877    0.027849
   21.000000    0.779456    0.738010    0.816748   -0.032029    0.050735   -0.071905
   21.500000    0.786613    0.708773    0.719589    0.090623    0.045175    0.001760
   22.000000    1.009605    1.034012    0.803644    0.085619    0.067182    0.013108
   22.500000    0.602597    0.622950    0.591817   -0.044780   -0.026367    0.014992
   23.000000    0.546612    0.553154    0.660778    0.039649   -0.010726   -0.046281
   23.500000    0.491013    0.519436    0.478759   -0.011127   -0.008736   -0.012103
   24.000000    0.378030    0.364616    0.365661    0.014701    0.029851   -0.005881
```

Every transition under 30 eV was moved up by the 0.793 eV that brings the gap to HSE06's, with its dipole kept, and ε₁ was found again. That takes the mean static permittivity from 3.42 to 3.22, with principal values from 3.19 to 3.24.

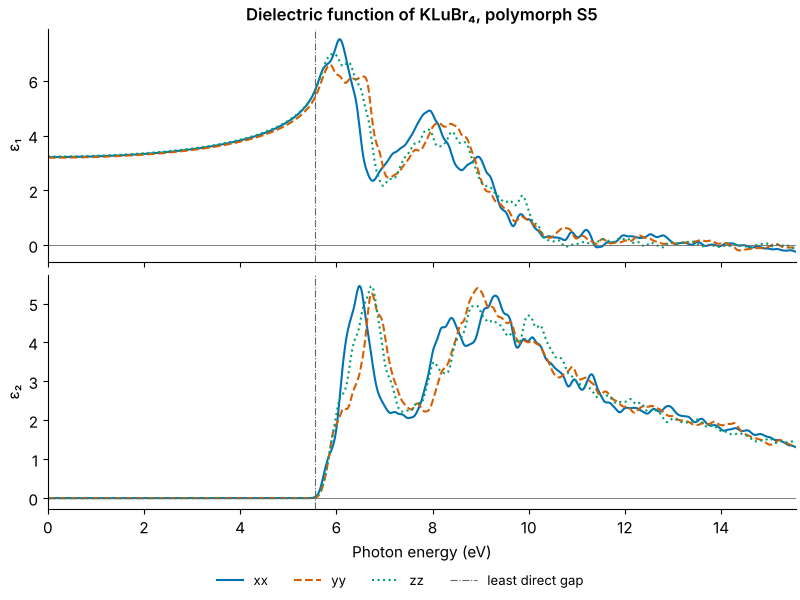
The real (top) and imaginary (bottom) diagonal parts of the dielectric tensor from independent transitions in r²SCAN+rVV10, moved up by 0.79 eV to HSE06's gap, smoothed by 0.05 eV.

The table gives the tensor that results, in the axes above, each value as a mean over 0.02 eV. The complex index is n + ik = √ε, the absorption coefficient is α = 4πk/λ, and the reflectance face on is |(√ε − 1)/(√ε + 1)|². In the table n, k and α are those of the mean of the tensor's diagonal, and R is the mean over its three principal polarisations.

| Energy (eV) | ε₁ xx | ε₁ yy | ε₁ zz | ε₁ xy | ε₁ xz | ε₁ yz | ε₂ xx | ε₂ yy | ε₂ zz | ε₂ xy | ε₂ xz | ε₂ yz | n | k | α (1/µm) | R (%) |
| --- | --- | --- | --- | --- | --- | --- | --- | --- | --- | --- | --- | --- | --- | --- | --- | --- |
| 0.0 | 3.21 | 3.19 | 3.24 | 0.01 | -0.01 | 0.01 | 0.00 | 0.00 | 0.00 | 0.00 | 0.00 | 0.00 | 1.793 | 0.000 | 0.00 | 8.1 |
| 0.5 | 3.22 | 3.20 | 3.24 | 0.01 | -0.01 | 0.01 | 0.00 | 0.00 | 0.00 | 0.00 | 0.00 | 0.00 | 1.795 | 0.000 | 0.00 | 8.1 |
| 1.0 | 3.24 | 3.22 | 3.27 | 0.01 | -0.01 | 0.01 | 0.00 | 0.00 | 0.00 | 0.00 | 0.00 | 0.00 | 1.801 | 0.000 | 0.00 | 8.2 |
| 1.5 | 3.28 | 3.26 | 3.30 | 0.01 | -0.01 | 0.01 | 0.00 | 0.00 | 0.00 | 0.00 | 0.00 | 0.00 | 1.811 | 0.000 | 0.00 | 8.3 |
| 2.0 | 3.33 | 3.31 | 3.36 | 0.01 | -0.01 | 0.01 | 0.00 | 0.00 | 0.00 | 0.00 | 0.00 | 0.00 | 1.825 | 0.000 | 0.00 | 8.5 |
| 2.5 | 3.40 | 3.38 | 3.43 | 0.01 | -0.01 | 0.01 | 0.00 | 0.00 | 0.00 | 0.00 | 0.00 | 0.00 | 1.845 | 0.000 | 0.00 | 8.8 |
| 3.0 | 3.50 | 3.47 | 3.53 | 0.01 | -0.02 | 0.01 | 0.00 | 0.00 | 0.00 | 0.00 | 0.00 | 0.00 | 1.871 | 0.000 | 0.00 | 9.2 |
| 3.5 | 3.64 | 3.60 | 3.67 | 0.01 | -0.02 | 0.01 | 0.00 | 0.00 | 0.00 | 0.00 | 0.00 | 0.00 | 1.907 | 0.000 | 0.00 | 9.7 |
| 4.0 | 3.82 | 3.78 | 3.85 | 0.01 | -0.02 | 0.01 | 0.00 | 0.00 | 0.00 | 0.00 | 0.00 | 0.00 | 1.954 | 0.000 | 0.00 | 10.4 |
| 4.5 | 4.09 | 4.03 | 4.12 | 0.02 | -0.03 | 0.01 | 0.00 | 0.00 | 0.00 | 0.00 | 0.00 | 0.00 | 2.020 | 0.000 | 0.00 | 11.4 |
| 4.6 | 4.16 | 4.09 | 4.19 | 0.02 | -0.03 | 0.01 | 0.00 | 0.00 | 0.00 | 0.00 | 0.00 | 0.00 | 2.036 | 0.000 | 0.00 | 11.6 |
| 4.7 | 4.23 | 4.16 | 4.26 | 0.02 | -0.04 | 0.00 | 0.00 | 0.00 | 0.00 | 0.00 | 0.00 | 0.00 | 2.054 | 0.000 | 0.00 | 11.9 |
| 4.8 | 4.32 | 4.24 | 4.35 | 0.02 | -0.04 | 0.00 | 0.00 | 0.00 | 0.00 | 0.00 | 0.00 | 0.00 | 2.074 | 0.000 | 0.00 | 12.2 |
| 4.9 | 4.41 | 4.32 | 4.44 | 0.02 | -0.04 | 0.00 | 0.00 | 0.00 | 0.00 | 0.00 | 0.00 | 0.00 | 2.095 | 0.000 | 0.00 | 12.5 |
| 5.0 | 4.51 | 4.42 | 4.54 | 0.03 | -0.05 | 0.00 | 0.00 | 0.00 | 0.00 | 0.00 | 0.00 | 0.00 | 2.119 | 0.000 | 0.00 | 12.9 |
| 5.1 | 4.63 | 4.53 | 4.66 | 0.03 | -0.06 | 0.00 | 0.00 | 0.00 | 0.00 | 0.00 | 0.00 | 0.00 | 2.147 | 0.000 | 0.00 | 13.3 |
| 5.2 | 4.77 | 4.65 | 4.80 | 0.03 | -0.06 | -0.01 | 0.00 | 0.00 | 0.00 | 0.00 | 0.00 | 0.00 | 2.178 | 0.000 | 0.00 | 13.7 |
| 5.3 | 4.94 | 4.80 | 4.96 | 0.03 | -0.07 | -0.01 | 0.00 | 0.00 | 0.00 | 0.00 | 0.00 | 0.00 | 2.214 | 0.000 | 0.00 | 14.3 |
| 5.4 | 5.14 | 4.98 | 5.16 | 0.04 | -0.09 | -0.02 | 0.00 | 0.00 | 0.00 | 0.00 | 0.00 | 0.00 | 2.257 | 0.000 | 0.00 | 14.9 |
| 5.5 | 5.41 | 5.20 | 5.42 | 0.04 | -0.11 | -0.04 | 0.00 | 0.00 | 0.00 | 0.00 | 0.00 | 0.00 | 2.312 | 0.000 | 0.00 | 15.7 |
| 5.6 | 5.83 | 5.54 | 5.81 | 0.03 | -0.14 | -0.09 | 0.05 | 0.02 | 0.05 | -0.01 | 0.00 | -0.02 | 2.393 | 0.008 | 0.47 | 16.8 |
| 5.7 | 6.43 | 6.05 | 6.30 | 0.04 | -0.21 | -0.18 | 0.39 | 0.19 | 0.23 | -0.07 | -0.01 | -0.09 | 2.503 | 0.054 | 3.10 | 18.4 |
| 5.8 | 6.61 | 6.52 | 6.83 | 0.10 | -0.37 | -0.14 | 0.96 | 0.75 | 0.76 | -0.04 | -0.18 | -0.34 | 2.584 | 0.159 | 9.33 | 19.7 |
| 5.9 | 6.73 | 6.79 | 6.99 | 0.12 | -0.28 | 0.27 | 1.17 | 1.56 | 1.41 | -0.13 | -0.34 | -0.33 | 2.628 | 0.263 | 15.70 | 20.6 |
| 6.0 | 7.28 | 6.16 | 6.98 | 0.20 | -0.12 | 0.42 | 1.57 | 1.78 | 2.11 | 0.10 | -0.61 | -0.14 | 2.632 | 0.346 | 21.03 | 20.9 |
| 6.1 | 7.65 | 6.13 | 6.47 | 0.17 | 0.44 | 0.41 | 3.13 | 2.17 | 2.80 | 0.14 | -0.66 | -0.12 | 2.648 | 0.510 | 31.54 | 21.9 |
| 6.2 | 7.03 | 5.78 | 6.65 | 0.40 | 0.54 | 0.56 | 4.26 | 2.25 | 2.86 | 0.01 | -0.11 | 0.26 | 2.616 | 0.597 | 37.53 | 22.0 |
| 6.3 | 6.16 | 6.26 | 6.75 | 0.21 | 0.19 | 0.13 | 4.71 | 2.68 | 3.80 | 0.63 | 0.27 | 0.41 | 2.626 | 0.710 | 45.35 | 23.1 |
| 6.4 | 5.77 | 6.08 | 6.14 | -0.20 | 0.18 | -0.23 | 5.21 | 2.93 | 4.21 | 0.37 | 0.17 | 0.05 | 2.576 | 0.799 | 51.83 | 23.4 |
| 6.5 | 4.11 | 6.21 | 6.12 | -0.15 | -0.29 | 0.17 | 5.85 | 3.29 | 4.33 | -0.03 | 0.25 | 0.29 | 2.506 | 0.896 | 59.02 | 24.1 |
| 6.6 | 2.74 | 6.03 | 4.87 | 0.27 | -0.22 | -0.43 | 4.69 | 3.89 | 4.92 | 0.08 | 0.03 | 0.14 | 2.339 | 0.961 | 64.31 | 23.2 |
| 6.7 | 2.31 | 5.25 | 4.41 | 0.13 | -0.24 | -0.09 | 3.93 | 5.54 | 5.50 | 0.48 | -0.18 | -0.50 | 2.278 | 1.095 | 74.37 | 23.7 |
| 6.8 | 2.39 | 3.79 | 2.87 | -0.23 | 0.06 | 0.45 | 3.09 | 5.21 | 5.45 | 0.59 | -0.34 | 0.16 | 2.062 | 1.112 | 76.63 | 22.0 |
| 6.9 | 2.75 | 3.56 | 2.46 | -0.36 | 0.22 | 0.19 | 2.69 | 4.87 | 4.60 | 0.20 | -0.28 | 0.51 | 1.990 | 1.018 | 71.22 | 20.1 |
| 7.0 | 2.92 | 2.53 | 2.14 | -0.35 | 0.17 | -0.35 | 2.42 | 4.32 | 3.38 | 0.22 | -0.21 | 0.28 | 1.837 | 0.918 | 65.15 | 17.6 |
| 7.1 | 3.17 | 2.49 | 2.55 | -0.39 | 0.27 | -0.31 | 2.14 | 3.46 | 3.11 | 0.17 | -0.01 | 0.04 | 1.835 | 0.792 | 56.99 | 15.7 |
| 7.2 | 3.46 | 2.69 | 2.50 | -0.40 | 0.21 | -0.13 | 2.26 | 2.95 | 2.79 | -0.04 | -0.02 | -0.21 | 1.846 | 0.722 | 52.69 | 14.6 |
| 7.3 | 3.53 | 2.67 | 2.84 | -0.41 | 0.23 | 0.02 | 2.11 | 2.70 | 2.26 | -0.21 | 0.07 | -0.02 | 1.849 | 0.637 | 47.16 | 13.3 |
| 7.4 | 3.56 | 2.94 | 3.19 | -0.19 | 0.13 | 0.02 | 2.13 | 2.42 | 2.20 | -0.16 | 0.11 | 0.14 | 1.893 | 0.594 | 44.58 | 13.2 |
| 7.5 | 3.86 | 3.13 | 3.34 | -0.16 | 0.00 | -0.16 | 2.00 | 2.25 | 2.23 | -0.06 | 0.02 | -0.01 | 1.937 | 0.557 | 42.36 | 13.4 |
| 7.6 | 4.10 | 3.49 | 3.73 | -0.35 | 0.09 | -0.09 | 2.04 | 2.25 | 2.21 | -0.05 | -0.09 | -0.18 | 2.015 | 0.538 | 41.44 | 14.1 |
| 7.7 | 4.51 | 3.47 | 3.60 | -0.26 | 0.31 | 0.18 | 2.36 | 2.55 | 2.55 | -0.43 | 0.05 | -0.09 | 2.056 | 0.605 | 47.23 | 15.3 |
| 7.8 | 4.89 | 3.58 | 4.12 | -0.01 | 0.27 | 0.19 | 2.63 | 2.16 | 2.40 | -0.23 | 0.11 | 0.03 | 2.124 | 0.564 | 44.57 | 15.6 |
| 7.9 | 4.89 | 3.89 | 4.17 | -0.07 | 0.33 | 0.22 | 2.97 | 2.18 | 2.92 | -0.15 | 0.20 | 0.14 | 2.169 | 0.621 | 49.73 | 16.7 |
| 8.0 | 4.92 | 4.37 | 4.12 | -0.17 | 0.14 | 0.06 | 3.88 | 2.45 | 3.65 | -0.17 | 0.68 | 0.35 | 2.241 | 0.743 | 60.23 | 18.9 |
| 8.1 | 4.52 | 4.49 | 3.55 | 0.04 | -0.43 | -0.21 | 3.93 | 2.87 | 3.29 | -0.50 | 0.26 | 0.28 | 2.186 | 0.770 | 63.19 | 18.8 |
| 8.2 | 3.90 | 4.33 | 3.60 | 0.43 | -0.19 | -0.25 | 4.49 | 3.34 | 3.21 | -0.20 | 0.03 | 0.09 | 2.161 | 0.852 | 70.80 | 19.5 |
| 8.3 | 3.87 | 4.28 | 3.75 | 0.12 | -0.14 | -0.16 | 4.43 | 3.39 | 3.22 | 0.21 | 0.01 | -0.13 | 2.165 | 0.850 | 71.48 | 19.4 |
| 8.4 | 3.30 | 4.46 | 4.25 | -0.09 | -0.05 | -0.16 | 4.75 | 3.85 | 3.59 | 0.15 | 0.12 | -0.07 | 2.204 | 0.922 | 78.52 | 20.9 |
| 8.5 | 2.87 | 4.37 | 3.84 | -0.09 | -0.21 | 0.02 | 4.29 | 4.03 | 4.13 | 0.02 | 0.01 | -0.15 | 2.151 | 0.965 | 83.14 | 21.0 |
| 8.6 | 2.62 | 3.88 | 3.68 | -0.10 | -0.14 | -0.02 | 4.23 | 4.70 | 4.10 | -0.05 | -0.22 | 0.01 | 2.110 | 1.029 | 89.66 | 21.4 |
| 8.7 | 2.96 | 4.17 | 3.87 | -0.04 | 0.16 | -0.09 | 3.99 | 4.76 | 4.48 | -0.23 | -0.15 | -0.22 | 2.168 | 1.017 | 89.69 | 21.7 |
| 8.8 | 3.00 | 3.54 | 3.34 | 0.17 | 0.15 | 0.19 | 4.02 | 5.16 | 5.02 | 0.07 | 0.20 | -0.32 | 2.128 | 1.112 | 99.22 | 22.7 |
| 8.9 | 3.22 | 3.14 | 2.94 | -0.13 | -0.05 | 0.45 | 4.10 | 5.46 | 4.96 | 0.16 | 0.28 | 0.07 | 2.103 | 1.152 | 103.87 | 23.2 |
| 9.0 | 3.21 | 2.40 | 2.22 | -0.20 | -0.13 | 0.27 | 4.77 | 5.35 | 4.79 | -0.19 | 0.09 | 0.17 | 2.028 | 1.225 | 111.76 | 24.1 |
| 9.1 | 2.66 | 1.92 | 2.20 | -0.07 | -0.32 | -0.07 | 5.26 | 5.20 | 4.74 | -0.17 | 0.11 | 0.52 | 1.976 | 1.282 | 118.26 | 24.7 |
| 9.2 | 2.74 | 2.12 | 2.26 | -0.12 | -0.23 | -0.19 | 5.07 | 4.90 | 4.52 | -0.13 | -0.40 | 0.00 | 1.969 | 1.227 | 114.39 | 23.7 |
| 9.3 | 2.08 | 1.53 | 1.86 | -0.31 | 0.27 | 0.00 | 5.14 | 4.81 | 4.51 | -0.14 | -0.21 | 0.10 | 1.868 | 1.290 | 121.62 | 24.5 |
| 9.4 | 1.41 | 1.61 | 1.80 | 0.00 | 0.03 | -0.13 | 5.11 | 4.71 | 4.61 | -0.41 | -0.14 | 0.33 | 1.827 | 1.316 | 125.37 | 24.8 |
| 9.5 | 1.35 | 1.36 | 1.61 | 0.02 | 0.33 | -0.31 | 4.71 | 4.59 | 4.36 | -0.19 | -0.18 | -0.07 | 1.763 | 1.291 | 124.34 | 24.3 |
| 9.6 | 1.01 | 1.45 | 1.81 | 0.17 | 0.43 | -0.32 | 4.69 | 4.51 | 4.01 | -0.18 | 0.32 | -0.07 | 1.740 | 1.266 | 123.19 | 23.7 |
| 9.7 | 0.56 | 0.68 | 1.31 | 0.15 | -0.06 | -0.09 | 3.96 | 4.21 | 4.19 | -0.06 | 0.21 | -0.29 | 1.590 | 1.296 | 127.42 | 24.2 |
| 9.8 | 1.12 | 0.85 | 1.57 | 0.10 | -0.05 | 0.14 | 3.95 | 4.09 | 3.98 | -0.05 | 0.21 | -0.15 | 1.637 | 1.224 | 121.60 | 22.6 |
| 9.9 | 1.06 | 1.08 | 2.08 | 0.02 | -0.15 | 0.06 | 4.35 | 4.29 | 4.71 | -0.15 | 0.13 | 0.06 | 1.742 | 1.277 | 128.14 | 24.0 |
| 10.0 | 1.02 | 0.95 | 1.22 | -0.07 | -0.15 | 0.03 | 3.93 | 3.93 | 4.66 | -0.21 | -0.03 | -0.02 | 1.638 | 1.273 | 129.06 | 23.6 |
| 10.1 | 0.52 | 0.68 | 0.57 | 0.25 | 0.01 | -0.09 | 4.25 | 4.09 | 4.52 | -0.25 | -0.06 | -0.03 | 1.568 | 1.367 | 139.95 | 25.9 |
| 10.2 | 0.60 | 0.64 | 0.91 | 0.19 | -0.02 | -0.04 | 4.00 | 4.00 | 4.47 | -0.03 | 0.03 | -0.06 | 1.570 | 1.323 | 136.76 | 24.9 |
| 10.3 | 0.17 | 0.32 | 0.23 | 0.14 | -0.03 | 0.18 | 3.80 | 3.75 | 4.27 | -0.05 | 0.01 | -0.08 | 1.447 | 1.362 | 142.15 | 26.2 |
| 10.4 | 0.39 | 0.28 | 0.19 | 0.24 | 0.07 | 0.14 | 3.51 | 3.64 | 3.96 | -0.09 | -0.16 | 0.13 | 1.414 | 1.309 | 137.93 | 25.0 |
| 10.5 | 0.22 | 0.27 | 0.08 | 0.24 | 0.24 | 0.08 | 3.44 | 3.25 | 3.77 | 0.00 | 0.05 | 0.14 | 1.357 | 1.285 | 136.73 | 24.7 |
| 10.6 | 0.29 | 0.51 | 0.20 | 0.15 | 0.06 | -0.06 | 3.35 | 3.15 | 3.52 | 0.19 | 0.26 | 0.20 | 1.358 | 1.229 | 132.01 | 23.2 |
| 10.7 | 0.25 | 0.69 | 0.02 | -0.02 | -0.04 | -0.14 | 3.24 | 3.13 | 3.67 | 0.17 | -0.01 | 0.07 | 1.357 | 1.233 | 133.77 | 23.3 |
| 10.8 | 0.19 | 0.58 | -0.09 | 0.02 | -0.01 | 0.05 | 2.80 | 3.23 | 3.22 | 0.11 | -0.01 | 0.14 | 1.288 | 1.197 | 130.99 | 22.8 |
| 10.9 | 0.61 | 0.57 | 0.05 | -0.09 | 0.09 | -0.18 | 3.04 | 3.55 | 3.23 | 0.01 | 0.03 | 0.14 | 1.362 | 1.203 | 132.89 | 22.5 |
| 11.0 | 0.24 | 0.17 | 0.08 | -0.01 | 0.02 | -0.21 | 3.00 | 3.08 | 3.00 | 0.04 | 0.12 | 0.11 | 1.263 | 1.198 | 133.54 | 22.9 |
| 11.1 | 0.39 | 0.35 | 0.11 | -0.20 | 0.01 | -0.34 | 2.73 | 3.10 | 2.87 | -0.15 | 0.09 | -0.15 | 1.264 | 1.146 | 128.95 | 21.8 |
| 11.2 | 0.66 | 0.30 | 0.15 | 0.09 | 0.11 | -0.13 | 2.93 | 3.19 | 2.89 | -0.27 | 0.12 | -0.24 | 1.303 | 1.153 | 130.89 | 21.5 |
| 11.3 | 0.33 | 0.22 | 0.03 | 0.21 | -0.01 | 0.04 | 3.27 | 2.91 | 2.76 | -0.18 | 0.22 | -0.34 | 1.260 | 1.182 | 135.37 | 22.5 |
| 11.4 | -0.21 | -0.06 | -0.02 | 0.21 | -0.09 | 0.20 | 2.91 | 2.81 | 2.61 | 0.13 | 0.14 | -0.11 | 1.158 | 1.198 | 138.45 | 24.0 |
| 11.5 | -0.10 | 0.26 | 0.26 | 0.15 | -0.10 | 0.15 | 2.74 | 2.67 | 2.66 | -0.03 | 0.10 | -0.04 | 1.190 | 1.130 | 131.74 | 21.7 |
| 11.6 | 0.12 | 0.13 | 0.21 | 0.10 | -0.07 | -0.04 | 2.42 | 2.82 | 2.67 | 0.14 | 0.13 | 0.05 | 1.182 | 1.116 | 131.16 | 21.3 |
| 11.7 | 0.08 | 0.02 | 0.08 | 0.12 | -0.21 | 0.13 | 2.50 | 2.65 | 2.71 | -0.02 | 0.15 | -0.12 | 1.158 | 1.131 | 134.17 | 22.0 |
| 11.8 | 0.14 | 0.12 | 0.20 | 0.14 | -0.21 | 0.15 | 2.35 | 2.54 | 2.43 | 0.09 | -0.08 | -0.05 | 1.141 | 1.070 | 128.00 | 20.5 |
| 11.9 | 0.31 | 0.09 | 0.24 | 0.06 | -0.06 | 0.13 | 2.11 | 2.36 | 2.45 | 0.12 | -0.05 | 0.05 | 1.126 | 1.026 | 123.73 | 19.2 |
| 12.0 | 0.36 | 0.19 | 0.20 | 0.09 | -0.04 | 0.15 | 2.34 | 2.26 | 2.43 | -0.02 | 0.01 | 0.10 | 1.142 | 1.026 | 124.78 | 19.1 |
| 12.1 | 0.32 | 0.07 | 0.23 | 0.06 | -0.11 | 0.04 | 2.24 | 2.29 | 2.56 | 0.01 | 0.02 | 0.16 | 1.135 | 1.041 | 127.66 | 19.6 |
| 12.2 | 0.30 | 0.22 | -0.01 | 0.15 | -0.04 | 0.04 | 2.30 | 2.13 | 2.37 | 0.16 | 0.01 | 0.12 | 1.105 | 1.025 | 126.68 | 19.5 |
| 12.3 | 0.22 | 0.37 | 0.13 | 0.04 | -0.09 | -0.01 | 2.28 | 2.34 | 2.52 | 0.08 | 0.00 | 0.16 | 1.147 | 1.037 | 129.27 | 19.3 |
| 12.4 | 0.27 | 0.27 | -0.08 | 0.07 | -0.09 | -0.07 | 2.28 | 2.41 | 2.41 | 0.03 | 0.05 | 0.13 | 1.123 | 1.052 | 132.24 | 20.0 |
| 12.5 | 0.46 | 0.30 | 0.13 | 0.16 | -0.09 | -0.10 | 2.16 | 2.28 | 2.12 | 0.14 | -0.01 | -0.01 | 1.118 | 0.977 | 123.80 | 18.0 |
| 12.6 | 0.33 | 0.08 | 0.02 | 0.13 | -0.15 | -0.03 | 2.36 | 2.37 | 2.36 | 0.25 | -0.01 | 0.09 | 1.121 | 1.055 | 134.70 | 20.2 |
| 12.7 | 0.25 | 0.09 | -0.03 | -0.05 | -0.07 | -0.10 | 2.21 | 2.35 | 2.27 | 0.24 | -0.09 | 0.01 | 1.091 | 1.044 | 134.38 | 20.1 |
| 12.8 | 0.38 | 0.03 | -0.15 | -0.05 | -0.06 | -0.08 | 2.32 | 2.22 | 2.05 | 0.15 | -0.03 | 0.05 | 1.068 | 1.028 | 133.32 | 20.1 |
| 12.9 | 0.22 | 0.04 | 0.10 | -0.06 | -0.09 | -0.02 | 2.38 | 2.08 | 1.91 | 0.18 | -0.06 | 0.01 | 1.060 | 1.002 | 131.02 | 19.2 |
| 13.0 | 0.04 | 0.06 | 0.10 | -0.10 | -0.03 | -0.04 | 2.31 | 2.14 | 2.10 | 0.24 | -0.12 | 0.09 | 1.061 | 1.029 | 135.60 | 20.0 |
| 13.1 | 0.05 | 0.04 | 0.04 | -0.17 | -0.04 | -0.21 | 2.14 | 1.98 | 1.97 | 0.11 | -0.09 | -0.02 | 1.018 | 0.998 | 132.45 | 19.8 |
| 13.2 | 0.09 | 0.08 | 0.08 | -0.19 | 0.01 | -0.10 | 2.12 | 2.02 | 1.95 | 0.03 | -0.07 | -0.11 | 1.030 | 0.987 | 132.03 | 19.3 |
| 13.3 | 0.09 | 0.11 | 0.15 | -0.14 | -0.02 | 0.03 | 2.11 | 1.99 | 1.94 | 0.01 | -0.07 | -0.06 | 1.032 | 0.974 | 131.32 | 18.7 |
| 13.4 | -0.02 | 0.10 | 0.15 | -0.11 | 0.06 | -0.05 | 1.98 | 1.85 | 1.91 | 0.02 | -0.08 | 0.01 | 0.997 | 0.959 | 130.25 | 18.8 |
| 13.5 | 0.17 | 0.14 | 0.07 | -0.09 | 0.00 | -0.08 | 1.95 | 1.88 | 2.08 | -0.08 | -0.05 | -0.02 | 1.025 | 0.960 | 131.34 | 18.4 |
| 13.6 | 0.06 | 0.21 | -0.03 | -0.05 | 0.00 | 0.00 | 2.06 | 1.93 | 1.93 | 0.05 | -0.06 | -0.10 | 1.014 | 0.974 | 134.28 | 19.0 |
| 13.7 | -0.04 | 0.13 | -0.02 | -0.15 | 0.01 | 0.05 | 1.88 | 1.90 | 1.81 | -0.03 | -0.09 | 0.01 | 0.971 | 0.959 | 133.21 | 19.3 |
| 13.8 | 0.02 | 0.19 | 0.05 | -0.12 | 0.01 | -0.03 | 1.87 | 1.94 | 1.89 | -0.12 | -0.01 | 0.01 | 0.997 | 0.953 | 133.32 | 18.7 |
| 13.9 | -0.02 | 0.03 | -0.12 | 0.03 | 0.02 | -0.04 | 1.90 | 1.96 | 1.81 | -0.07 | -0.10 | -0.05 | 0.962 | 0.981 | 138.15 | 20.1 |
| 14.0 | -0.06 | 0.04 | -0.06 | -0.03 | 0.05 | 0.00 | 1.77 | 1.88 | 1.77 | -0.03 | -0.06 | -0.05 | 0.945 | 0.958 | 135.92 | 19.6 |
| 14.1 | 0.08 | 0.08 | -0.03 | -0.02 | 0.01 | 0.08 | 1.77 | 1.94 | 1.74 | -0.02 | -0.07 | 0.01 | 0.965 | 0.942 | 134.55 | 18.7 |
| 14.2 | 0.04 | -0.01 | -0.04 | 0.05 | 0.08 | -0.06 | 1.76 | 1.86 | 1.61 | -0.03 | -0.08 | 0.06 | 0.933 | 0.934 | 134.44 | 19.0 |
| 14.3 | 0.04 | -0.17 | 0.02 | 0.01 | 0.06 | -0.11 | 1.86 | 2.02 | 1.65 | 0.07 | -0.10 | 0.04 | 0.951 | 0.970 | 140.60 | 19.8 |
| 14.4 | -0.01 | -0.18 | -0.01 | -0.03 | 0.17 | -0.14 | 1.73 | 1.75 | 1.71 | 0.08 | -0.03 | -0.02 | 0.913 | 0.948 | 138.33 | 20.0 |
| 14.5 | 0.04 | -0.14 | -0.03 | -0.09 | 0.13 | -0.07 | 1.73 | 1.64 | 1.62 | 0.05 | 0.01 | -0.16 | 0.900 | 0.923 | 135.62 | 19.5 |
| 14.6 | -0.09 | -0.12 | -0.09 | -0.11 | 0.10 | 0.00 | 1.73 | 1.60 | 1.58 | -0.07 | 0.05 | -0.09 | 0.876 | 0.932 | 137.89 | 20.3 |
| 14.7 | -0.04 | -0.08 | 0.00 | -0.01 | 0.08 | 0.00 | 1.58 | 1.54 | 1.45 | -0.06 | 0.05 | -0.07 | 0.862 | 0.883 | 131.54 | 18.8 |
| 14.8 | -0.04 | -0.08 | 0.07 | -0.04 | 0.11 | 0.04 | 1.64 | 1.47 | 1.46 | -0.04 | 0.08 | -0.07 | 0.867 | 0.877 | 131.62 | 18.6 |
| 14.9 | -0.14 | -0.14 | 0.03 | 0.01 | 0.03 | 0.00 | 1.58 | 1.43 | 1.43 | -0.07 | 0.12 | -0.01 | 0.837 | 0.884 | 133.49 | 19.5 |
| 15.0 | -0.13 | -0.07 | 0.02 | 0.03 | -0.04 | 0.00 | 1.56 | 1.34 | 1.57 | -0.01 | 0.09 | -0.07 | 0.846 | 0.881 | 133.87 | 19.1 |
| 15.1 | -0.19 | 0.02 | -0.09 | 0.01 | 0.01 | 0.02 | 1.46 | 1.38 | 1.42 | 0.00 | 0.05 | -0.08 | 0.817 | 0.869 | 132.97 | 19.4 |
| 15.2 | -0.13 | 0.04 | 0.09 | 0.05 | -0.01 | 0.08 | 1.55 | 1.55 | 1.49 | -0.04 | -0.02 | -0.09 | 0.874 | 0.875 | 134.86 | 18.3 |
| 15.3 | -0.17 | -0.08 | -0.04 | 0.04 | 0.07 | 0.12 | 1.42 | 1.43 | 1.41 | 0.01 | 0.10 | -0.01 | 0.814 | 0.871 | 135.11 | 19.7 |
| 15.4 | -0.20 | -0.08 | 0.00 | -0.01 | -0.06 | 0.10 | 1.31 | 1.37 | 1.42 | 0.03 | 0.07 | 0.08 | 0.799 | 0.857 | 133.78 | 19.7 |
| 15.5 | -0.22 | -0.12 | -0.14 | 0.01 | -0.02 | -0.08 | 1.39 | 1.36 | 1.48 | 0.04 | 0.06 | 0.11 | 0.793 | 0.888 | 139.57 | 20.8 |
| 16.0 | -0.09 | -0.10 | -0.07 | -0.04 | -0.07 | -0.05 | 1.01 | 1.10 | 1.10 | 0.05 | 0.03 | 0.04 | 0.703 | 0.760 | 123.32 | 19.1 |
| 16.5 | 0.05 | 0.00 | -0.03 | -0.07 | -0.03 | -0.02 | 0.83 | 0.95 | 0.94 | -0.02 | 0.01 | -0.04 | 0.677 | 0.672 | 112.38 | 17.1 |
| 17.0 | 0.15 | 0.13 | 0.07 | -0.01 | 0.01 | 0.03 | 0.88 | 0.77 | 0.80 | -0.06 | 0.02 | -0.04 | 0.685 | 0.597 | 102.83 | 14.3 |
| 17.5 | 0.27 | 0.30 | 0.26 | -0.01 | -0.02 | 0.04 | 0.77 | 0.83 | 0.78 | -0.06 | 0.03 | 0.02 | 0.746 | 0.531 | 94.15 | 10.4 |
| 18.0 | 0.23 | 0.21 | 0.22 | 0.02 | 0.00 | 0.01 | 0.73 | 0.84 | 0.77 | -0.03 | 0.01 | 0.00 | 0.718 | 0.542 | 98.94 | 11.5 |
| 18.5 | 0.27 | 0.22 | 0.22 | 0.02 | 0.01 | 0.00 | 0.69 | 0.80 | 0.70 | 0.04 | -0.01 | 0.02 | 0.709 | 0.516 | 96.73 | 11.0 |
| 19.0 | 0.39 | 0.32 | 0.37 | 0.02 | -0.01 | -0.04 | 0.67 | 0.71 | 0.66 | -0.01 | -0.01 | 0.01 | 0.751 | 0.453 | 87.28 | 8.2 |
| 19.5 | 0.46 | 0.36 | 0.40 | 0.00 | -0.01 | 0.00 | 0.72 | 0.70 | 0.68 | -0.04 | -0.01 | -0.03 | 0.780 | 0.448 | 88.55 | 7.4 |
| 20.0 | 0.45 | 0.43 | 0.42 | 0.02 | 0.03 | 0.00 | 0.69 | 0.64 | 0.61 | -0.04 | 0.01 | -0.01 | 0.778 | 0.416 | 84.41 | 6.7 |
| 20.5 | 0.40 | 0.39 | 0.41 | 0.02 | 0.04 | 0.06 | 0.62 | 0.61 | 0.59 | -0.01 | 0.04 | -0.03 | 0.751 | 0.405 | 84.17 | 7.0 |
| 21.0 | 0.47 | 0.45 | 0.51 | 0.02 | -0.03 | 0.04 | 0.60 | 0.62 | 0.59 | 0.03 | 0.03 | 0.01 | 0.789 | 0.383 | 81.48 | 5.8 |
| 21.5 | 0.60 | 0.55 | 0.60 | 0.05 | -0.02 | -0.01 | 0.64 | 0.58 | 0.65 | -0.02 | -0.02 | 0.06 | 0.850 | 0.368 | 80.24 | 4.5 |
| 22.0 | 0.57 | 0.45 | 0.56 | 0.02 | 0.01 | 0.01 | 0.75 | 0.79 | 0.75 | 0.07 | 0.00 | 0.04 | 0.852 | 0.447 | 99.59 | 6.1 |
| 22.5 | 0.39 | 0.35 | 0.27 | -0.02 | 0.00 | -0.10 | 0.82 | 0.83 | 0.99 | 0.09 | 0.03 | -0.03 | 0.799 | 0.550 | 125.36 | 9.7 |
| 23.0 | 0.23 | 0.26 | 0.28 | -0.08 | 0.01 | -0.09 | 0.88 | 0.86 | 0.74 | -0.03 | 0.05 | -0.02 | 0.751 | 0.551 | 128.52 | 11.0 |
| 23.5 | 0.14 | 0.14 | 0.22 | 0.01 | 0.00 | 0.02 | 0.58 | 0.65 | 0.61 | 0.01 | 0.02 | -0.05 | 0.634 | 0.485 | 115.61 | 12.7 |
| 24.0 | 0.15 | 0.17 | 0.18 | -0.02 | 0.01 | 0.00 | 0.52 | 0.55 | 0.57 | 0.02 | -0.02 | 0.01 | 0.608 | 0.452 | 109.87 | 12.9 |
| 24.5 | 0.23 | 0.21 | 0.23 | 0.01 | 0.01 | 0.04 | 0.40 | 0.45 | 0.41 | -0.02 | 0.01 | 0.01 | 0.590 | 0.356 | 88.50 | 11.2 |
| 25.0 | 0.21 | 0.20 | 0.20 | 0.00 | 0.02 | 0.00 | 0.33 | 0.30 | 0.33 | 0.01 | 0.00 | 0.02 | 0.537 | 0.295 | 74.77 | 12.3 |

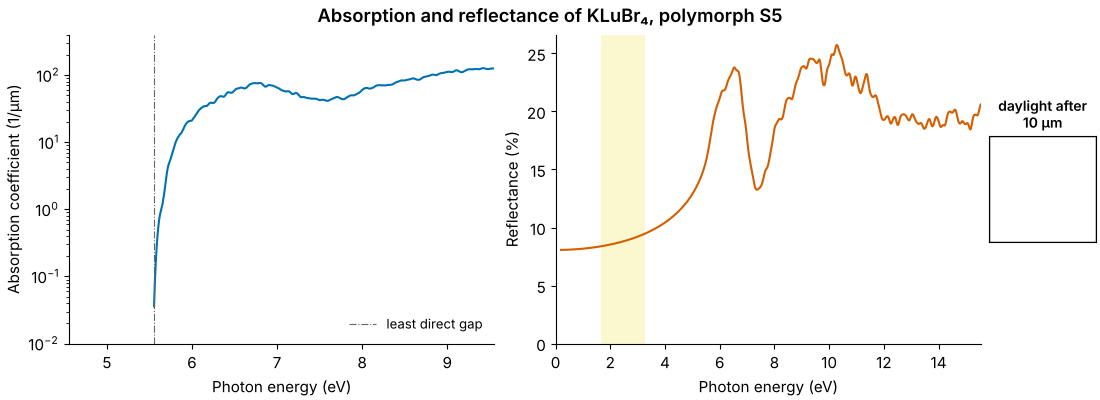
The absorption coefficient of the mean permittivity (left), and the reflectance face on as a mean over polarisations, smoothed by 0.05 eV (middle), moved up by 0.79 eV to HSE06's gap. Yellow marks the visible range. The square is the colour of daylight after 10 µm of the crystal, with no loss to reflection.

Daylight that has passed 10 µm of the crystal has the CIELAB coordinates L* 100, a* 0, b* 0, which is colourless. With no shift it has L* 100, a* 0, b* 0, which is colourless. Daylight and the eye are the CIE's standards, D65 and the observer of 1931.

These are the most prominent peaks of the mean ε₂ between bands below 16 eV, after smoothing by 0.1 eV. The shares are those of the transitions within 0.25 eV of each, by the shells on which they start and end.

| Energy (eV) | ε₂ | Largest shares |
| --- | --- | --- |
| 6.66 | 4.65 | Br p → Lu d 75% and Br p → Br p 9% |
| 9.02 | 4.86 | Br p → Lu d 39%, Br p → Br p 12% and Br p → K d 9% |

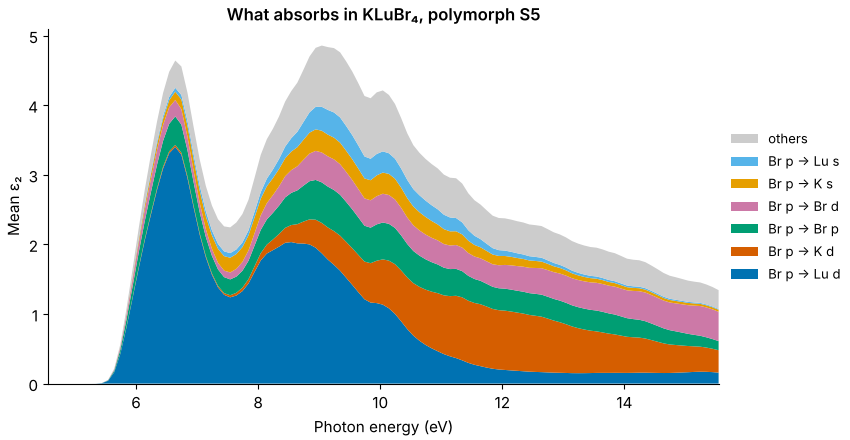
The mean ε₂, moved up by 0.79 eV to HSE06's gap, smoothed by 0.1 eV and split by the shells on which its transitions start and end. The shares are those at the coarser mesh's points, by the states' weights in the atoms' spheres.

#### Energy loss and films

A fast electron loses energy in proportion to −Im(1/ε), which peaks at a plasmon, where ε₁ passes through zero. A peak at which ε₁ stays far from zero comes from transitions between bands, and the main plasmon can lie above the range shown. Local fields, which are left out, move such peaks, and transitions above 30 eV count here only by their static part. The curve is highest near the end of its range, and isn't reliable there, since local fields can damp such a rise strongly and the calculated bands are running out.

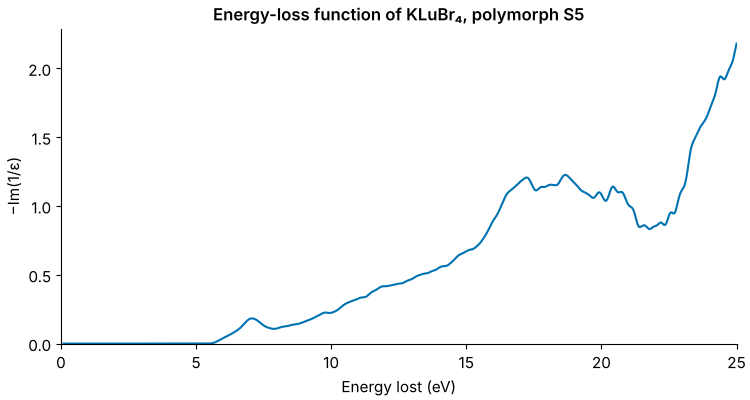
The loss function of the mean permittivity, as fast electrons would see it at small angles, moved up by 0.79 eV to HSE06's gap, smoothed by 0.1 eV.

| Peak (eV) | −Im(1/ε) | ε₁ there | ε₂ there |
| --- | --- | --- | --- |
| 18.66 | 1.23 | 0.27 | 0.71 |

A free-standing film of thickness d passes the share |(1 − r²) e^(iδ) / (1 − r² e^(2iδ))|² of the light, with r = (√ε − 1)/(√ε + 1) and δ = 2π √ε d/λ. The table gives it in %, for the mean permittivity.

| Wavelength (nm) | 50 nm | 200 nm | 1000 nm |
| --- | --- | --- | --- |
| 193 | 4.0 | 0.0 | 0.0 |
| 248 | 88.3 | 61.2 | 94.9 |
| 355 | 68.0 | 91.3 | 79.6 |
| 405 | 69.2 | 91.7 | 80.6 |
| 486 | 73.1 | 70.2 | 72.3 |
| 589 | 78.0 | 83.7 | 86.6 |
| 656 | 80.8 | 95.5 | 71.8 |
| 1064 | 90.9 | 78.1 | 74.3 |
| 1550 | 95.3 | 72.4 | 78.4 |
| 2500 | 98.1 | 80.9 | 73.1 |

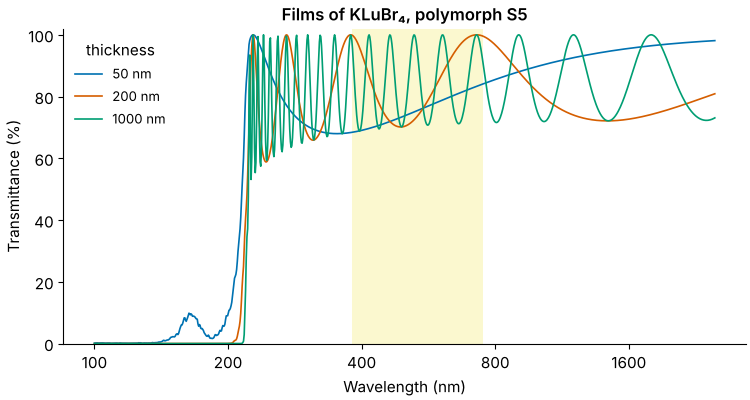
The transmittance of free-standing films of fine grains, with their interference fringes, moved up by 0.79 eV to HSE06's gap. Yellow marks the visible range.

#### Refractive index

Under the gap the principal indices are the roots of the tensor's eigenvalues, and the birefringence is the greatest less the least. The lattice's part, which lowers the index in the infrared, is left out.

| Wavelength (nm) | Least | Middle | Greatest | Mean | Birefringence |
| --- | --- | --- | --- | --- | --- |
| 248 | 2.099 | 2.117 | 2.140 | 2.119 | 0.041 |
| 355 | 1.896 | 1.906 | 1.916 | 1.906 | 0.021 |
| 405 | 1.866 | 1.875 | 1.885 | 1.875 | 0.019 |
| 486 | 1.839 | 1.847 | 1.856 | 1.847 | 0.017 |
| 589 | 1.821 | 1.828 | 1.837 | 1.829 | 0.016 |
| 656 | 1.814 | 1.821 | 1.829 | 1.822 | 0.015 |
| 1064 | 1.797 | 1.803 | 1.811 | 1.804 | 0.014 |
| 1550 | 1.791 | 1.798 | 1.805 | 1.798 | 0.014 |
| 2500 | 1.788 | 1.795 | 1.802 | 1.795 | 0.014 |
| 5000 | 1.787 | 1.793 | 1.801 | 1.794 | 0.014 |

The Abbe number is (n₅₈₉ − 1)/(n₄₈₆ − n₆₅₆) = 0.8288/0.02583 = 32. Infrared phonons and excitons, which are missing, would both lower it.

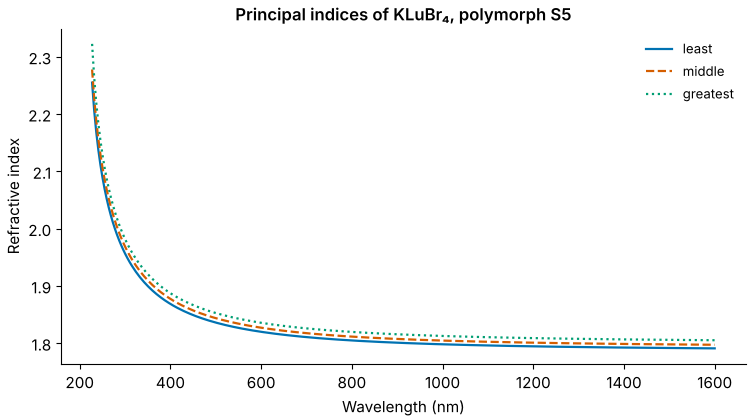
The three principal refractive indices where the crystal doesn't absorb by direct transitions, moved up by 0.79 eV to HSE06's gap. The lattice's part is left out.

Up to 4.17 eV the mean permittivity fits Sellmeier's form n² = 1.7575 + 1.4585 λ²/(λ² − 0.02803), with λ in µm, and misses by 4.1e-04 as a root mean square. From it come the group index, n − λ dn/dλ, and the dispersion of the group velocity, λ³/(2πc²) d²n/dλ². The lattice's part, which turns the dispersion negative in the infrared, is left out.

| Wavelength (nm) | Index | Group index | Dispersion (fs²/mm) |
| --- | --- | --- | --- |
| 355 | 1.906 | 2.188 | 707 |
| 405 | 1.875 | 2.069 | 516 |
| 486 | 1.847 | 1.968 | 361 |
| 589 | 1.829 | 1.905 | 263 |
| 656 | 1.821 | 1.881 | 225 |
| 1064 | 1.804 | 1.825 | 123 |
| 1550 | 1.798 | 1.808 | 81 |
| 2500 | 1.795 | 1.799 | 49 |

#### Excitons

The gap is indirect, so this is the exciton between the two band edges, and not the one that light makes directly. The band structure's run gave the edges' curvatures along x, y and z, as inverse masses in units of the free electron's: 1.018, 0.630, 0.262 for holes and 0.840, 0.304, 0.105 for electrons. Their means are 0.637 and 0.416, so the reduced mass is μ = 1/(0.637 + 0.416) = 0.950. With the electronic permittivity ε = 3.22, the hydrogen model binds an exciton by 13.606 eV × μ/ε² = 1250 meV, at a radius of 0.529 Å × ε/μ = 1.8 Å. That radius is under 8 Å, the least at which the model is trusted here, so the number only says that the exciton is tightly bound.

#### Error bars

Each value was found again from the coarser mesh's spectrum, and with the gap raised by its own error bar. Its error bar is the root of the sum of the two changes' squares. That covers the sampling of the Brillouin zone alone. The last column has each value with r²SCAN+rVV10's own gap, and so shows how much it hangs on the functional. Neither covers excitons, local fields or the lattice's motion.

|  | Finer mesh | Coarser mesh | Gap raised by its error bar | ± | With no shift |
| --- | --- | --- | --- | --- | --- |
| Mean electronic permittivity after the shift | 3.216 | 3.215 | 3.214 | 0.002 | 3.418 |
| Least principal permittivity | 3.192 | 3.191 | 3.190 | 0.002 | 3.389 |
| Greatest principal permittivity | 3.242 | 3.242 | 3.240 | 0.002 | 3.448 |
| Mean index at 589 nm | 1.8288 | 1.8287 | 1.8283 | 0.0005 | 1.8972 |
| Birefringence at 589 nm without local fields | 0.0158 | 0.0161 | 0.0158 | 0.0003 | 0.0187 |
| Abbe number | 32.1 | 32.1 | 32.2 | 0.1 | 24.7 |
| Energy at which absorption first reaches 1 per µm (eV) | 5.640 | 5.651 | 5.647 | 0.013 | 4.862 |
| Absorption 0.5 eV above the least direct gap (1/µm) | 26.54 | 27.53 | 26.34 | 1.01 | 22.75 |
| Absorption 1 eV above the least direct gap (1/µm) | 63.99 | 63.33 | 63.82 | 0.68 | 55.76 |
| Reflectance at 589 nm (%) | 8.58 | 8.58 | 8.58 | 0.01 | 9.59 |

The error bar of HSE06's gaps is the 0.0069 eV between its two meshes, and covers the mesh alone.

#### Limits

The least gap is 0.12 eV under the least direct one, and absorption between the two, which needs a phonon, is left out.

The shift rests on HSE06. Another hybrid can give another gap, which the error bars don't cover.

The exciton's radius is too small for the hydrogen model, so its binding is only a rough size.

Local fields differ between the axes, so they can change the birefringence by far more than its error bar here. A self-consistent response to a field includes them, and this spectrum doesn't.

```

mean index at 589 nm: 1.832, not 1.829 (0.2% more)
local fields are still left out, and the other values, tables and pictures keep the first bands
wall time: 679 s on 16 CPU cores (AMD EPYC)
```

Further known sources of error: the limited number of empty bands.

## Carrier masses of KLuBr4 (S5)

The bands are VASP's, in r²SCAN, with a Hubbard U where the polymorph has one.

The values are those of state S5, which stands for the polymorph.

### The bands

The cell, in Å, is the one relaxed in r²SCAN+rVV10, with 12 atoms. Tensors below are in its Cartesian frame, directions in square brackets are the nearest short multiples of its vectors, within 8°, and k-points are fractions of its reciprocal vectors.

```
    6.7305     0.0125     0.0022
   -3.1331     6.8495     0.0166
   -2.1333    -2.5495     8.6181
```

The density was found in r²SCAN without spin–orbit coupling, in VASP, with plane waves to 500 eV on a 5×4×3 mesh. rVV10, which serves the forces, is left out.

VASP printed these iterations, with the energy, its change and the residuals:

```
       N       E                     dE             d eps       ncg     rms          rms(c)
DAV:   1    -0.223928030725E+03   -0.22393E+03   -0.22291E+00  6111   0.933E+00    0.127E+00
DAV:   2    -0.223926632961E+03    0.13978E-02   -0.23752E-01  8460   0.471E+00    0.899E-01
DAV:   3    -0.223927201232E+03   -0.56827E-03   -0.32035E-02  7632   0.864E-01    0.499E-01
DAV:   4    -0.223928537272E+03   -0.13360E-02   -0.74143E-03  8433   0.615E-01    0.135E-01
DAV:   5    -0.223929153983E+03   -0.61671E-03   -0.21963E-03  7803   0.364E-01    0.835E-02
DAV:   6    -0.223929169084E+03   -0.15101E-04   -0.37378E-04  6597   0.118E-01    0.314E-02
DAV:   7    -0.223929281826E+03   -0.11274E-03   -0.81422E-05  4806   0.581E-02    0.128E-02
DAV:   8    -0.223929262194E+03    0.19632E-04   -0.25308E-05  3600   0.406E-02    0.517E-03
DAV:   9    -0.223929270790E+03   -0.85957E-05   -0.13898E-05  3339   0.287E-02    0.290E-03
DAV:  10    -0.223929272217E+03   -0.14275E-05   -0.86071E-06  3348   0.252E-02
   1 F= -.22392927E+03 E0= -.22392927E+03  d E =-.634214E-20
```

Transport needs the bands' slopes within a few kT of each edge, which a uniform mesh smooths over where a valley is narrow. So the levels were found on an 8×6×6 mesh, and its spacing was then halved, up to three times, wherever a band bends sharply near an edge. That gave 175 distinct k-points, 148 of them on the uniform mesh. 12 valence and 7 conduction bands come within 1.2 eV of the edges, and BoltzTraP2 fitted each by a Fourier series that reaches 96 Å in real space. The density, the levels and the fit took 359 s on 60 CPUs (Intel Xeon).

These are the levels in eV that VASP returned at the 160 k-points that come nearest to either edge, with the nearest first. V1 is the highest valence level and C1 the lowest conduction level.

| k | V3 | V2 | V1 | C1 | C2 | C3 |
| --- | --- | --- | --- | --- | --- | --- |
| (0, 0, 0) | −0.9504 | −0.8779 | −0.7425 | 4.2602 | 4.2996 | 4.4229 |
| (0, 0, 0.083) | −0.9719 | −0.8753 | −0.7461 | 4.2618 | 4.2979 | 4.4224 |
| (0.062, −0.083, 0) | −0.9584 | −0.8775 | −0.7508 | 4.2413 | 4.3113 | 4.3978 |
| (0.062, −0.083, 0.083) | −0.9947 | −0.8714 | −0.7520 | 4.2461 | 4.3097 | 4.4009 |
| (0, 0.083, −0.083) | −0.9961 | −0.8762 | −0.7537 | 4.2560 | 4.3044 | 4.4280 |
| (0.5, 0.167, 0.5) | −1.1550 | −0.9258 | −0.9104 | 3.9248 | 4.0337 | 4.4856 |
| (0, 0, 0.167) | −1.0020 | −0.8715 | −0.7555 | 4.2660 | 4.2941 | 4.4206 |
| (0, 0.083, 0) | −0.9669 | −0.8791 | −0.7569 | 4.2564 | 4.3108 | 4.4267 |
| (0.5, 0.167, −0.333) | −1.0997 | −0.9707 | −0.9054 | 3.9275 | 4.0283 | 4.4977 |
| (0.062, 0, −0.083) | −0.9739 | −0.8759 | −0.7611 | 4.2426 | 4.3010 | 4.4097 |
| (0.375, −0.167, 0.5) | −1.0946 | −0.9297 | −0.8537 | 3.9321 | 4.0687 | 4.4141 |
| (0.062, 0, 0) | −0.9623 | −0.8782 | −0.7641 | 4.2476 | 4.3061 | 4.4104 |
| (0.5, 0.167, −0.167) | −1.0572 | −1.0190 | −0.9362 | 3.9381 | 4.0492 | 4.5342 |
| (0.5, 0.333, 0.5) | −1.0712 | −0.9010 | −0.8752 | 3.9410 | 4.0390 | 4.5067 |
| (0.5, 0.083, −0.333) | −1.1318 | −0.9893 | −0.9056 | 3.9410 | 4.0072 | 4.4919 |
| (0.5, 0.167, 0.333) | −1.1503 | −0.9907 | −0.8820 | 3.9411 | 4.0531 | 4.5133 |
| (0.5, 0, 0) | −1.1136 | −1.0145 | −0.9928 | 3.9414 | 4.0286 | 4.5441 |
| (0.5, 0.083, −0.417) | −1.1391 | −0.9540 | −0.9089 | 3.9416 | 4.0043 | 4.4873 |
| (0.5, 0.083, 0.5) | −1.1349 | −0.9333 | −0.9176 | 3.9423 | 4.0077 | 4.4931 |
| (0.375, −0.167, −0.333) | −1.0789 | −0.9532 | −0.8360 | 3.9426 | 4.1027 | 4.4259 |
| (0.125, −0.167, 0) | −0.9745 | −0.8833 | −0.7730 | 4.2003 | 4.3322 | 4.3466 |
| (0, 0.167, −0.167) | −1.0494 | −0.9050 | −0.7736 | 4.2477 | 4.3163 | 4.4358 |
| (0.125, −0.167, 0.167) | −1.0345 | −0.8648 | −0.7747 | 4.2069 | 4.3356 | 4.3536 |
| (0.375, −0.167, 0.333) | −1.0390 | −0.9204 | −0.8826 | 3.9458 | 4.0708 | 4.4454 |
| (0.5, 0.083, 0.417) | −1.1359 | −0.9619 | −0.8992 | 3.9464 | 4.0128 | 4.5053 |
| (0, 0, 0.333) | −1.0425 | −0.8695 | −0.7781 | 4.2751 | 4.2840 | 4.4162 |
| (0.5, 0, 0.167) | −1.0922 | −1.0495 | −0.9412 | 3.9496 | 4.0156 | 4.5205 |
| (0, 0.167, 0) | −0.9938 | −0.9033 | −0.7806 | 4.2553 | 4.3318 | 4.4349 |
| (0.438, 0, 0.333) | −1.1397 | −0.9741 | −0.9333 | 3.9534 | 4.0067 | 4.4557 |
| (0.5, 0.083, 0.333) | −1.1424 | −1.0010 | −0.8926 | 3.9534 | 4.0170 | 4.5135 |
| (0.5, 0.333, −0.333) | −1.0447 | −0.9336 | −0.8656 | 3.9554 | 4.0393 | 4.5335 |
| (0, 0, 0.5) | −1.0942 | −0.8725 | −0.7861 | 4.2784 | 4.2786 | 4.4137 |
| (0.375, 0, 0.167) | −1.0332 | −1.0039 | −0.9827 | 3.9562 | 4.0738 | 4.4667 |
| (0.438, 0, 0.417) | −1.1321 | −0.9413 | −0.9302 | 3.9566 | 4.0027 | 4.4548 |
| (0.5, 0.167, 0) | −1.0899 | −1.0606 | −0.9538 | 3.9570 | 4.0603 | 4.5586 |
| (0.125, 0, −0.167) | −1.0075 | −0.8978 | −0.7879 | 4.1923 | 4.2930 | 4.3903 |
| (0.375, 0, 0.333) | −1.1222 | −0.9660 | −0.9360 | 3.9577 | 4.0488 | 4.4247 |
| (0.5, 0.333, 0.333) | −1.0696 | −0.9293 | −0.8696 | 3.9578 | 4.0758 | 4.5071 |
| (0.5, 0, 0.25) | −1.1157 | −1.0380 | −0.9131 | 3.9581 | 4.0015 | 4.5066 |
| (0.5, 0.083, 0.25) | −1.1336 | −1.0418 | −0.9028 | 3.9588 | 4.0214 | 4.5189 |
| (0.438, 0, 0.5) | −1.1262 | −0.9496 | −0.9040 | 3.9591 | 4.0055 | 4.4673 |
| (0.125, −0.167, −0.167) | −0.9811 | −0.8999 | −0.7901 | 4.1953 | 4.2933 | 4.3629 |
| (0.125, −0.167, 0.333) | −1.0371 | −0.8632 | −0.7918 | 4.2064 | 4.3023 | 4.3633 |
| (0.5, 0.167, 0.167) | −1.1110 | −1.0678 | −0.9089 | 3.9625 | 4.0595 | 4.5399 |
| (0.438, 0, −0.417) | −1.1262 | −0.9759 | −0.8806 | 3.9631 | 4.0110 | 4.4929 |
| (0.438, 0, −0.25) | −1.1126 | −1.0449 | −0.8802 | 3.9650 | 4.0285 | 4.5553 |
| (0.375, 0, 0) | −1.0420 | −1.0148 | −0.9662 | 3.9654 | 4.0938 | 4.5191 |
| (0.125, 0, −0.333) | −1.0305 | −0.9121 | −0.7960 | 4.1826 | 4.2662 | 4.3889 |
| (0.375, 0, 0.5) | −1.1171 | −0.9668 | −0.8799 | 3.9658 | 4.0513 | 4.4235 |
| (0.375, −0.167, −0.167) | −1.0711 | −0.9708 | −0.8506 | 3.9663 | 4.1344 | 4.4708 |
| (0.438, 0, −0.333) | −1.1269 | −1.0098 | −0.8714 | 3.9664 | 4.0185 | 4.5267 |
| (0.125, 0, 0.333) | −1.0693 | −0.9203 | −0.7971 | 4.1903 | 4.2785 | 4.3850 |
| (0.5, 0, 0.333) | −1.1393 | −1.0007 | −0.9007 | 3.9668 | 3.9865 | 4.4993 |
| (0.375, −0.167, 0.167) | −1.0052 | −0.9287 | −0.9175 | 3.9687 | 4.1081 | 4.4868 |
| (0.5, 0, 0.5) | −1.1301 | −0.9370 | −0.9194 | 3.9708 | 3.9760 | 4.5021 |
| (0, 0.167, −0.333) | −1.0804 | −0.9146 | −0.8018 | 4.2568 | 4.3045 | 4.4141 |
| (0.125, 0, 0.167) | −1.0392 | −0.9005 | −0.8029 | 4.2010 | 4.3021 | 4.3912 |
| (0.125, 0, 0.5) | −1.0653 | −0.9237 | −0.8032 | 4.1820 | 4.2617 | 4.3822 |
| (0.5, 0, 0.417) | −1.1336 | −0.9625 | −0.9056 | 3.9734 | 3.9751 | 4.4995 |
| (0.125, 0.167, −0.167) | −1.0816 | −0.9783 | −0.8066 | 4.2246 | 4.2946 | 4.4575 |
| (0.438, 0.083, −0.333) | −1.1299 | −1.0138 | −0.8789 | 3.9766 | 4.0105 | 4.5416 |
| (0.375, −0.333, −0.333) | −1.0285 | −0.8795 | −0.8529 | 3.9776 | 4.0876 | 4.4453 |
| (0.438, 0.083, 0.25) | −1.1273 | −1.0310 | −0.9403 | 3.9776 | 4.0116 | 4.4762 |
| (0.375, 0, −0.333) | −1.1056 | −1.0067 | −0.8464 | 3.9780 | 4.0723 | 4.4774 |
| (0.375, 0, −0.167) | −1.0912 | −1.0366 | −0.8763 | 3.9783 | 4.0909 | 4.5383 |
| (0.375, −0.333, 0.5) | −1.0111 | −0.8692 | −0.8389 | 3.9789 | 4.0592 | 4.4614 |
| (0.375, −0.167, 0) | −1.0827 | −0.9624 | −0.8959 | 3.9791 | 4.1367 | 4.5029 |
| (0.438, 0.083, 0.5) | −1.1329 | −0.9489 | −0.9130 | 3.9804 | 4.0005 | 4.4990 |
| (0, 0.333, 0) | −1.0647 | −0.9948 | −0.8115 | 4.2812 | 4.3614 | 4.4412 |
| (0.438, 0.083, −0.417) | −1.1347 | −0.9781 | −0.8881 | 3.9813 | 4.0016 | 4.5246 |
| (0.438, 0.083, 0.417) | −1.1362 | −0.9502 | −0.9300 | 3.9820 | 3.9996 | 4.4802 |
| (0.125, −0.333, 0) | −1.0313 | −0.9645 | −0.8125 | 4.2112 | 4.3354 | 4.3684 |
| (0.25, 0, −0.333) | −1.0585 | −0.9845 | −0.8125 | 4.0568 | 4.1922 | 4.3935 |
| (0.5, 0.5, 0.5) | −1.0215 | −0.8973 | −0.8311 | 3.9826 | 4.0082 | 4.5384 |
| (0.125, −0.167, 0.5) | −1.0264 | −0.8810 | −0.8136 | 4.2043 | 4.2696 | 4.3763 |
| (0.125, 0.167, −0.333) | −1.1219 | −0.9862 | −0.8143 | 4.2083 | 4.2797 | 4.4234 |
| (0.438, 0.083, 0.333) | −1.1478 | −0.9913 | −0.9274 | 3.9843 | 4.0003 | 4.4727 |
| (0.125, 0, 0) | −0.9897 | −0.8836 | −0.8157 | 4.2024 | 4.3148 | 4.3889 |
| (0.5, 0.333, −0.167) | −1.0673 | −0.9790 | −0.8754 | 3.9855 | 4.0747 | 4.5637 |
| (0, 0.333, −0.167) | −1.0731 | −0.9733 | −0.8161 | 4.2504 | 4.3536 | 4.4537 |
| (0.25, −0.167, 0.333) | −1.0000 | −0.8752 | −0.8165 | 4.0613 | 4.1810 | 4.4078 |
| (0, 0.167, 0.167) | −1.0489 | −0.9096 | −0.8168 | 4.2732 | 4.3295 | 4.4227 |
| (0.125, −0.167, −0.333) | −1.0060 | −0.8977 | −0.8172 | 4.1997 | 4.2665 | 4.3803 |
| (0.375, 0.167, 0) | −1.0945 | −1.0469 | −0.9742 | 3.9908 | 4.0883 | 4.5109 |
| (0.25, −0.167, 0.167) | −1.0057 | −0.8748 | −0.8213 | 4.0779 | 4.2265 | 4.4119 |
| (0.25, −0.167, −0.167) | −1.0110 | −0.8924 | −0.8215 | 4.0612 | 4.2161 | 4.3850 |
| (0, 0.5, 0) | −1.0954 | −1.0558 | −0.8236 | 4.3292 | 4.3360 | 4.4449 |
| (0, 0.167, 0.5) | −1.0417 | −0.9501 | −0.8244 | 4.2740 | 4.2983 | 4.4065 |
| (0.5, 0.5, 0.333) | −1.0283 | −0.9061 | −0.8386 | 3.9948 | 4.0383 | 4.5415 |
| (0.125, −0.333, 0.167) | −1.0711 | −0.9322 | −0.8257 | 4.2074 | 4.3524 | 4.3687 |
| (0.5, 0.333, 0.167) | −1.0840 | −0.9814 | −0.8744 | 3.9955 | 4.1013 | 4.5310 |
| (0.25, −0.167, −0.333) | −1.0298 | −0.8924 | −0.8259 | 4.0460 | 4.1762 | 4.3807 |
| (0.25, −0.167, 0.5) | −1.0277 | −0.8826 | −0.8264 | 4.0450 | 4.1598 | 4.3887 |
| (0.25, 0, −0.167) | −1.0669 | −0.9649 | −0.8271 | 4.0677 | 4.2206 | 4.4306 |
| (0.375, 0.167, −0.167) | −1.0902 | −1.0463 | −0.8952 | 3.9970 | 4.0838 | 4.5573 |
| (0.25, −0.333, 0.167) | −1.0604 | −0.8840 | −0.8293 | 4.1263 | 4.2392 | 4.4202 |
| (0.25, −0.167, 0) | −1.0189 | −0.8816 | −0.8315 | 4.0765 | 4.2455 | 4.3990 |
| (0.25, −0.333, 0.333) | −1.0082 | −0.8780 | −0.8317 | 4.1175 | 4.1995 | 4.4343 |
| (0, 0.167, 0.333) | −1.0405 | −0.9459 | −0.8328 | 4.2819 | 4.3087 | 4.4153 |
| (0.125, 0.333, −0.167) | −1.1168 | −1.0079 | −0.8350 | 4.2551 | 4.2894 | 4.4940 |
| (0.25, 0.167, −0.333) | −1.1281 | −1.0181 | −0.8351 | 4.1261 | 4.1805 | 4.4629 |
| (0.375, −0.333, −0.167) | −1.0384 | −0.8834 | −0.8751 | 4.0049 | 4.1331 | 4.4503 |
| (0.25, −0.333, 0) | −1.0348 | −0.9141 | −0.8354 | 4.1131 | 4.2340 | 4.4022 |
| (0.25, −0.333, −0.167) | −0.9946 | −0.9441 | −0.8366 | 4.0961 | 4.1935 | 4.4073 |
| (0.25, 0, 0.5) | −1.0752 | −0.9886 | −0.8368 | 4.0422 | 4.1657 | 4.3742 |
| (0.125, −0.333, −0.167) | −1.0435 | −0.9714 | −0.8377 | 4.2282 | 4.2904 | 4.3980 |
| (0.375, 0.167, 0.167) | −1.0928 | −1.0645 | −0.9806 | 4.0075 | 4.0672 | 4.4677 |
| (0.375, 0.333, −0.333) | −1.0691 | −1.0046 | −0.8658 | 4.0076 | 4.0867 | 4.5680 |
| (0.375, 0.333, −0.167) | −1.1007 | −1.0347 | −0.8869 | 4.0077 | 4.1079 | 4.5389 |
| (0.375, −0.333, 0.333) | −1.0005 | −0.8635 | −0.8410 | 4.0101 | 4.0777 | 4.4922 |
| (0.375, 0.5, −0.333) | −0.9879 | −0.9762 | −0.8408 | 4.0183 | 4.0690 | 4.5129 |
| (0.5, 0.333, 0) | −1.1501 | −0.9968 | −0.8844 | 4.0106 | 4.0973 | 4.5608 |
| (0.25, −0.333, 0.5) | −0.9757 | −0.9038 | −0.8429 | 4.1016 | 4.1609 | 4.4337 |
| (0.375, 0.5, 0.5) | −0.9794 | −0.9451 | −0.8440 | 4.0337 | 4.0542 | 4.5335 |
| (0.25, −0.333, −0.333) | −0.9728 | −0.9407 | −0.8443 | 4.0931 | 4.1590 | 4.4247 |
| (0.375, 0.167, −0.333) | −1.1302 | −1.0250 | −0.8640 | 4.0160 | 4.0616 | 4.5607 |
| (0.375, 0.333, 0.5) | −1.0791 | −0.9685 | −0.8934 | 4.0164 | 4.0909 | 4.5664 |
| (0.25, 0.167, −0.167) | −1.1239 | −1.0165 | −0.8509 | 4.1164 | 4.1961 | 4.5019 |
| (0.125, 0.167, 0.5) | −1.1159 | −1.0073 | −0.8513 | 4.1992 | 4.2708 | 4.3926 |
| (0.375, 0.5, 0.333) | −1.0169 | −0.9325 | −0.8518 | 4.0650 | 4.0839 | 4.5418 |
| (0.125, 0.5, 0) | −1.1081 | −1.0519 | −0.8523 | 4.2448 | 4.3124 | 4.4177 |
| (0.125, 0.5, −0.167) | −1.1348 | −1.0078 | −0.8523 | 4.2704 | 4.2747 | 4.4571 |
| (0.375, 0.167, 0.5) | −1.1457 | −0.9707 | −0.9057 | 4.0225 | 4.0517 | 4.4930 |
| (0.375, −0.333, 0.167) | −1.0447 | −0.8768 | −0.8540 | 4.0385 | 4.1275 | 4.5012 |
| (0.375, 0.5, −0.167) | −1.0295 | −0.9913 | −0.8544 | 4.0319 | 4.1099 | 4.4910 |
| (0.5, 0.5, 0.167) | −1.0650 | −0.9218 | −0.8555 | 4.0334 | 4.0808 | 4.5458 |
| (0, 0.5, 0.167) | −1.1134 | −1.0131 | −0.8569 | 4.2916 | 4.3535 | 4.4426 |
| (0.25, 0, 0.333) | −1.0593 | −1.0022 | −0.8579 | 4.0398 | 4.1674 | 4.3965 |
| (0.125, −0.333, 0.333) | −1.0881 | −0.9258 | −0.8584 | 4.2137 | 4.3327 | 4.3734 |
| (0.375, 0.167, 0.333) | −1.1494 | −0.9923 | −0.9493 | 4.0291 | 4.0434 | 4.4577 |
| (0.375, 0.333, 0) | −1.1495 | −1.0804 | −0.9281 | 4.0302 | 4.1164 | 4.5014 |
| (0.25, 0.5, −0.167) | −1.0910 | −1.0049 | −0.8606 | 4.1202 | 4.1910 | 4.4664 |
| (0.25, 0.333, −0.333) | −1.1624 | −1.0055 | −0.8620 | 4.1497 | 4.1789 | 4.5179 |
| (0.375, 0.5, 0.167) | −1.0856 | −0.9475 | −0.8631 | 4.0917 | 4.1150 | 4.5100 |
| (0.125, 0.333, −0.333) | −1.1634 | −0.9904 | −0.8636 | 4.2377 | 4.2891 | 4.4641 |
| (0.5, 0.5, 0) | −1.1470 | −0.9302 | −0.8644 | 4.0586 | 4.0936 | 4.5444 |
| (0.375, −0.333, 0) | −1.0888 | −0.8902 | −0.8704 | 4.0343 | 4.1540 | 4.4741 |
| (0, 0.333, 0.167) | −1.0950 | −0.9883 | −0.8648 | 4.3081 | 4.3350 | 4.4301 |
| (0.25, 0.333, −0.167) | −1.1609 | −1.0222 | −0.8653 | 4.1294 | 4.1930 | 4.5167 |
| (0.125, 0.167, 0) | −1.0309 | −0.9495 | −0.8671 | 4.2298 | 4.2975 | 4.4584 |
| (0.375, 0.5, 0) | −1.1100 | −0.9745 | −0.8701 | 4.0674 | 4.1320 | 4.4843 |
| (0, 0.333, −0.333) | −1.1336 | −0.9614 | −0.8702 | 4.2410 | 4.3379 | 4.4260 |
| (0.125, 0.333, 0) | −1.0922 | −1.0359 | −0.8708 | 4.2576 | 4.2902 | 4.4667 |
| (0.25, 0.5, −0.333) | −1.0820 | −0.9667 | −0.8711 | 4.1381 | 4.1626 | 4.4914 |
| (0.375, 0.333, 0.333) | −1.0734 | −1.0074 | −0.9072 | 4.0411 | 4.1028 | 4.5189 |
| (0.125, 0.167, 0.333) | −1.0519 | −1.0497 | −0.8737 | 4.2033 | 4.2766 | 4.3987 |
| (0.25, 0.167, 0.5) | −1.1524 | −1.0037 | −0.8785 | 4.1079 | 4.1702 | 4.4075 |
| (0.25, 0, 0.167) | −1.0251 | −0.9756 | −0.8854 | 4.0505 | 4.1980 | 4.4301 |
| (0.25, 0.5, 0) | −1.0858 | −1.0342 | −0.8827 | 4.1245 | 4.2200 | 4.4330 |
| (0.125, −0.333, 0.5) | −1.0256 | −0.9638 | −0.8830 | 4.2291 | 4.2866 | 4.3978 |
| (0.125, −0.333, −0.333) | −1.0247 | −0.9596 | −0.8865 | 4.2431 | 4.2642 | 4.4143 |
| (0.375, 0.333, 0.167) | −1.0946 | −1.0727 | −0.9226 | 4.0588 | 4.1033 | 4.4928 |
| (0.125, 0.167, 0.167) | −1.1032 | −0.9600 | −0.8938 | 4.2176 | 4.2885 | 4.4334 |
| (0.25, 0, 0) | −1.0373 | −0.9310 | −0.9099 | 4.0637 | 4.2249 | 4.4423 |
| (0.25, 0.5, 0.5) | −1.0344 | −0.9754 | −0.8942 | 4.1539 | 4.1680 | 4.4805 |
| (0.25, 0.5, 0.167) | −1.1276 | −0.9880 | −0.8949 | 4.1469 | 4.2246 | 4.4311 |
| (0.25, 0.5, 0.333) | −1.0615 | −0.9793 | −0.8957 | 4.1616 | 4.1974 | 4.4534 |
| (0.125, 0.5, 0.167) | −1.1398 | −1.0050 | −0.8974 | 4.2256 | 4.3409 | 4.3825 |
| (0.125, 0.5, −0.333) | −1.1338 | −0.9717 | −0.9063 | 4.2473 | 4.2889 | 4.4562 |
| (0.25, 0.167, 0.167) | −1.0854 | −1.0281 | −0.9642 | 4.0774 | 4.1864 | 4.4356 |

BoltzTraP2 returned −0.7425 eV for the valence band's top and 3.9122 eV for the conduction band's bottom. Their difference is a gap of 4.655 eV, against 4.654 eV in the run that relaxed the cell, which had rVV10 and other settings. A semilocal gap is too narrow, and a hybrid functional widens it by mixing in exact exchange. In separate runs in our DFT code, the dielectric-dependent hybrid of r²SCAN made this state's gap 2.364 eV wider than r²SCAN did, so for transport the two sides were moved that much further apart. That matters only for carriers that heat excites across it, and leaves the masses as they are.

A series can swing between its points, so 40 further k-points beside the edges were calculated and kept out of the fit:

| k | V1 calculated | V1 fitted | C1 calculated | C1 fitted |
| --- | --- | --- | --- | --- |
| (0.012, −0.005, 0.007) | −0.7432 | −0.7432 | 4.2598 | 4.2598 |
| (−0.013, 0.026, −0.019) | −0.7431 | −0.7431 | 4.2592 | 4.2592 |
| (−0.036, 0.016, 0.047) | −0.7474 | −0.7476 | 4.2538 | 4.2541 |
| (−0.095, 0.068, −0.038) | −0.7643 | −0.7666 | 4.2267 | 4.2271 |
| (0.012, −0.005, 0.174) | −0.7570 | −0.7571 | 4.2680 | 4.2670 |
| (−0.013, 0.026, 0.148) | −0.7554 | −0.7561 | 4.2617 | 4.2632 |
| (−0.036, 0.016, 0.214) | −0.7647 | −0.7647 | 4.2555 | 4.2577 |
| (−0.095, 0.068, 0.129) | −0.7675 | −0.7684 | 4.2171 | 4.2178 |
| (0.012, 0.162, −0.159) | −0.7742 | −0.7743 | 4.2482 | 4.2480 |
| (−0.013, 0.193, −0.185) | −0.7801 | −0.7803 | 4.2444 | 4.2450 |
| (−0.036, 0.183, −0.119) | −0.7691 | −0.7689 | 4.2420 | 4.2428 |
| (−0.095, 0.235, −0.205) | −0.7934 | −0.7932 | 4.2226 | 4.2222 |
| (0.137, −0.171, 0.007) | −0.7770 | −0.7773 | 4.1909 | 4.1909 |
| (0.112, −0.141, −0.019) | −0.7673 | −0.7677 | 4.2091 | 4.2090 |
| (0.089, −0.15, 0.047) | −0.7617 | −0.7611 | 4.2258 | 4.2259 |
| (0.03, −0.099, −0.038) | −0.7555 | −0.7560 | 4.2504 | 4.2516 |
| (0.137, −0.171, 0.174) | −0.7780 | −0.7781 | 4.1968 | 4.1969 |
| (0.112, −0.141, 0.148) | −0.7683 | −0.7686 | 4.2167 | 4.2168 |
| (0.089, −0.15, 0.214) | −0.7725 | −0.7717 | 4.2329 | 4.2327 |
| (0.03, −0.099, 0.129) | −0.7541 | −0.7532 | 4.2545 | 4.2546 |
| (0.387, −0.171, −0.493) | −0.8565 | −0.8575 | 3.9264 | 3.9262 |
| (0.362, −0.141, 0.481) | −0.8548 | −0.8549 | 3.9385 | 3.9382 |
| (0.339, −0.15, −0.453) | −0.8388 | −0.8379 | 3.9538 | 3.9541 |
| (0.28, −0.099, 0.462) | −0.8354 | −0.8362 | 4.0034 | 4.0033 |
| (−0.488, 0.162, 0.341) | −0.8765 | −0.8766 | 3.9358 | 3.9345 |
| (0.487, 0.193, 0.315) | −0.8853 | −0.8859 | 3.9490 | 3.9506 |
| (0.464, 0.183, 0.381) | −0.9014 | −0.9027 | 3.9520 | 3.9551 |
| (0.405, 0.235, 0.295) | −0.9224 | −0.9271 | 4.0096 | 4.0149 |
| (−0.488, 0.162, −0.493) | −0.9064 | −0.9081 | 3.9206 | 3.9199 |
| (0.487, 0.193, 0.481) | −0.9087 | −0.9083 | 3.9293 | 3.9302 |
| (0.464, 0.183, −0.453) | −0.9055 | −0.9083 | 3.9410 | 3.9428 |
| (0.405, 0.235, 0.462) | −0.9194 | −0.9114 | 3.9883 | 3.9927 |
| (−0.488, 0.162, −0.326) | −0.9104 | −0.9082 | 3.9247 | 3.9245 |
| (0.487, 0.193, −0.352) | −0.8990 | −0.9005 | 3.9307 | 3.9307 |
| (0.464, 0.183, −0.286) | −0.8961 | −0.8988 | 3.9430 | 3.9436 |
| (0.405, 0.235, −0.371) | −0.8768 | −0.8825 | 3.9821 | 3.9832 |
| (−0.488, 0.162, −0.159) | −0.9408 | −0.9413 | 3.9371 | 3.9371 |
| (0.487, 0.193, −0.185) | −0.9234 | −0.9231 | 3.9415 | 3.9414 |
| (0.464, 0.183, −0.119) | −0.9403 | −0.9397 | 3.9514 | 3.9514 |
| (0.405, 0.235, −0.205) | −0.8921 | −0.8927 | 3.9783 | 3.9783 |

Over all the bands, weighted by how near each level is to its edge, the root mean square miss is 2.1 meV. The series overshoots the calculated edges by 13 meV at most.

### Valleys and band edges

A valley is a minimum of a band's distance from the gap. Minima with a barrier of under 15 meV between them count as one valley, which is placed at a point of symmetry if it holds one, and its depth is that of its lowest point. These lie within 0.3 eV of their edge. Copies are those that symmetry makes, less any that are joined in that way, and more copies or bands hold more carriers at the same energy.

| Carriers | k | Depth (eV) | Copies | Bands |
| --- | --- | --- | --- | --- |
| holes | (0, 0, 0) | 0.000 | 1 | 1 |
| holes | (0.292, −0.267, 0.292) | 0.109 | 2 | 1 |
| holes | (0, 0, 0) | 0.208 | 1 | 1 |
| holes | (0.319, −0.4, −0.458) | 0.225 | 2 | 1 |
| holes | (0, 0, 0) | 0.271 | 1 | 1 |
| electrons | (0.444, −0.167, 0.479) | 0.000 | 2 | 1 |
| electrons | (0.5, 0, 0.5) | 0.062 | 1 | 1 |
| electrons | (0.5, 0.5, 0.5) | 0.096 | 1 | 1 |

The highest valence band is 0.25 eV wide among the calculated points, and the lowest conduction band 0.40 eV.

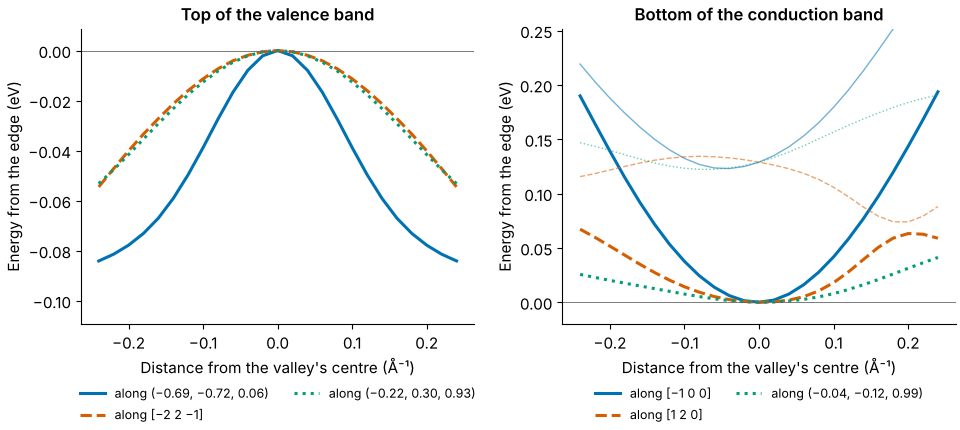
The interpolated bands of KLuBr4 (S5) near each edge, in r²SCAN, along the three principal axes of that side's conductivity. Thick lines are the band at the edge, and thin ones any of the next three that come into view. The two panels have their own scales.

The band at the holes' edge, in eV from that edge, through k = (0, 0, 0):

| Distance (Å⁻¹) | Along (−0.69, −0.72, 0.06) | Along [−2 2 −1] | Along (−0.22, 0.30, 0.93) |
| --- | --- | --- | --- |
| −0.24 | −0.0841 | −0.0545 | −0.0532 |
| −0.22 | −0.0814 | −0.0472 | −0.0476 |
| −0.20 | −0.0778 | −0.0401 | −0.0416 |
| −0.18 | −0.0731 | −0.0334 | −0.0354 |
| −0.16 | −0.0670 | −0.0272 | −0.0292 |
| −0.14 | −0.0591 | −0.0213 | −0.0232 |
| −0.12 | −0.0496 | −0.0160 | −0.0176 |
| −0.10 | −0.0388 | −0.0113 | −0.0126 |
| −0.08 | −0.0274 | −0.0073 | −0.0082 |
| −0.06 | −0.0167 | −0.0041 | −0.0047 |
| −0.04 | −0.0079 | −0.0019 | −0.0021 |
| −0.02 | −0.0021 | −0.0005 | −0.0005 |
| 0.00 | 0.0000 | 0.0000 | 0.0000 |
| 0.02 | −0.0021 | −0.0005 | −0.0005 |
| 0.04 | −0.0079 | −0.0019 | −0.0021 |
| 0.06 | −0.0167 | −0.0041 | −0.0047 |
| 0.08 | −0.0274 | −0.0073 | −0.0082 |
| 0.10 | −0.0388 | −0.0113 | −0.0126 |
| 0.12 | −0.0496 | −0.0160 | −0.0176 |
| 0.14 | −0.0591 | −0.0213 | −0.0232 |
| 0.16 | −0.0670 | −0.0272 | −0.0292 |
| 0.18 | −0.0731 | −0.0334 | −0.0354 |
| 0.20 | −0.0778 | −0.0401 | −0.0416 |
| 0.22 | −0.0814 | −0.0472 | −0.0476 |
| 0.24 | −0.0841 | −0.0545 | −0.0532 |

Its rise is its mean move away from the gap at ±0.04 Å⁻¹, and a parabola has m/mₑ = 3.81 eV Å² × k² over that rise. These masses are the fitted series' at this one point, and the next section's average over all the warm carriers. A rise that is smaller than the fit's miss of 2.1 meV gives only a rough one.

| Along | Rise (meV) | Mass (mₑ) |
| --- | --- | --- |
| (−0.69, −0.72, 0.06) | 7.90 | 0.77 |
| [−2 2 −1] | 1.90 | 3.2 |
| (−0.22, 0.30, 0.93) | 2.10 | 2.9 |

The band at the electrons' edge, in eV from that edge, through k = (0.444, −0.167, 0.479):

| Distance (Å⁻¹) | Along [−1 0 0] | Along [1 2 0] | Along (−0.04, −0.12, 0.99) |
| --- | --- | --- | --- |
| −0.24 | 0.1899 | 0.0672 | 0.0256 |
| −0.22 | 0.1643 | 0.0597 | 0.0228 |
| −0.20 | 0.1390 | 0.0516 | 0.0201 |
| −0.18 | 0.1147 | 0.0433 | 0.0175 |
| −0.16 | 0.0921 | 0.0350 | 0.0150 |
| −0.14 | 0.0716 | 0.0273 | 0.0125 |
| −0.12 | 0.0533 | 0.0203 | 0.0100 |
| −0.10 | 0.0376 | 0.0142 | 0.0075 |
| −0.08 | 0.0243 | 0.0092 | 0.0052 |
| −0.06 | 0.0138 | 0.0052 | 0.0031 |
| −0.04 | 0.0061 | 0.0024 | 0.0015 |
| −0.02 | 0.0014 | 0.0007 | 0.0004 |
| 0.00 | 0.0000 | 0.0000 | 0.0000 |
| 0.02 | 0.0020 | 0.0004 | 0.0002 |
| 0.04 | 0.0075 | 0.0019 | 0.0011 |
| 0.06 | 0.0161 | 0.0051 | 0.0026 |
| 0.08 | 0.0276 | 0.0104 | 0.0049 |
| 0.10 | 0.0417 | 0.0180 | 0.0079 |
| 0.12 | 0.0583 | 0.0279 | 0.0117 |
| 0.14 | 0.0769 | 0.0393 | 0.0161 |
| 0.16 | 0.0975 | 0.0505 | 0.0209 |
| 0.18 | 0.1197 | 0.0590 | 0.0260 |
| 0.20 | 0.1434 | 0.0632 | 0.0312 |
| 0.22 | 0.1681 | 0.0626 | 0.0363 |
| 0.24 | 0.1937 | 0.0589 | 0.0412 |

Its rises and masses are found in the same way. A rise that is smaller than the fit's miss gives only a rough mass.

| Along | Rise (meV) | Mass (mₑ) |
| --- | --- | --- |
| [−1 0 0] | 6.80 | 0.90 |
| [1 2 0] | 2.15 | 2.8 |
| (−0.04, −0.12, 0.99) | 1.30 | 4.7 |

### Effective masses

The mass that counts for conduction averages over every valley and band that the carriers occupy. With one time τ between collisions, σ = ne²τ/m, so the calculated σ/τ and n give the tensor 1/m without any knowledge of τ.

For holes at 300 K, BoltzTraP2 returned these densities and conductivities, with σ/τ in 10¹⁶ S/(m s):

| Fermi level into the band (eV) | Holes per cm³ | xx | xy | xz | yy | yz | zz |
| --- | --- | --- | --- | --- | --- | --- | --- |
| −0.250 | 1.25×10¹⁶ | 0.0108 | 0.0033 | 0.0005 | 0.0109 | −0.0013 | 0.0050 |
| −0.230 | 2.70×10¹⁶ | 0.0235 | 0.0072 | 0.0010 | 0.0237 | −0.0027 | 0.0109 |
| −0.210 | 5.85×10¹⁶ | 0.0510 | 0.0157 | 0.0022 | 0.0514 | −0.0059 | 0.0235 |
| −0.190 | 1.27×10¹⁷ | 0.1104 | 0.0340 | 0.0047 | 0.1114 | −0.0129 | 0.0510 |
| −0.170 | 2.75×10¹⁷ | 0.2394 | 0.0736 | 0.0102 | 0.2414 | −0.0279 | 0.1106 |
| −0.150 | 5.96×10¹⁷ | 0.5185 | 0.1594 | 0.0221 | 0.5230 | −0.0604 | 0.2398 |
| −0.130 | 1.29×10¹⁸ | 1.1224 | 0.3449 | 0.0478 | 1.1324 | −0.1310 | 0.5192 |
| −0.110 | 2.79×10¹⁸ | 2.4255 | 0.7450 | 0.1035 | 2.4493 | −0.2842 | 1.1232 |
| −0.090 | 6.03×10¹⁸ | 5.2233 | 1.6030 | 0.2241 | 5.2838 | −0.6171 | 2.4241 |
| −0.070 | 1.30×10¹⁹ | 11.1655 | 3.4205 | 0.4841 | 11.3373 | −1.3425 | 5.2057 |
| −0.050 | 2.77×10¹⁹ | 23.5102 | 7.1764 | 1.0418 | 24.0586 | −2.9297 | 11.0665 |
| −0.030 | 5.80×10¹⁹ | 48.0835 | 14.5812 | 2.2240 | 49.9733 | −6.4161 | 23.0716 |

Between those rows, the 1.0×10¹⁷ holes per cm³ of a net doping of 10¹⁷ have this σ/τ, in the same unit:

```
    0.087034     0.026753     0.003703
    0.026753     0.087751    -0.010125
    0.003703    -0.010125     0.040220
```

Dividing by ne²/mₑ = 0.2818, also in that unit, gives 1/m in 1/mₑ:

```
    0.30886     0.09494     0.01314
    0.09494     0.31140    -0.03593
    0.01314    -0.03593     0.14273
```

Its principal masses are 2.5 along (0.69, 0.72, −0.06), 4.4 along [2 −2 1] and 7.8 along (−0.22, 0.30, 0.93). The conductivity mass of grains side by side is their harmonic mean, 3.93 mₑ. The Fermi level lies 0.196 eV from the edge, inside the gap, where one parabolic band of free electrons would hold 1.27×10¹⁶ per cm³. The density-of-states mass is therefore (1.00×10¹⁷/1.27×10¹⁶)^(2/3) = 3.96 mₑ.

With four different tenths of the k-points left out of the fit, though never the two at the edges, the conductivity mass is 4.041, 3.934, 3.914 and 3.889. Its largest change, 0.11 mₑ, is taken as the error from the sampling.

For electrons at 300 K, BoltzTraP2 returned these densities and conductivities, with σ/τ in 10¹⁶ S/(m s):

| Fermi level into the band (eV) | Electrons per cm³ | xx | xy | xz | yy | yz | zz |
| --- | --- | --- | --- | --- | --- | --- | --- |
| −0.260 | 1.01×10¹⁶ | 0.0238 | −0.0009 | 0.0007 | 0.0073 | 0.0006 | 0.0025 |
| −0.240 | 2.18×10¹⁶ | 0.0517 | −0.0020 | 0.0015 | 0.0158 | 0.0012 | 0.0055 |
| −0.220 | 4.73×10¹⁶ | 0.1121 | −0.0043 | 0.0033 | 0.0342 | 0.0027 | 0.0118 |
| −0.200 | 1.02×10¹⁷ | 0.2431 | −0.0093 | 0.0071 | 0.0741 | 0.0058 | 0.0257 |
| −0.180 | 2.22×10¹⁷ | 0.5270 | −0.0203 | 0.0155 | 0.1606 | 0.0125 | 0.0556 |
| −0.160 | 4.81×10¹⁷ | 1.1420 | −0.0439 | 0.0335 | 0.3479 | 0.0271 | 0.1205 |
| −0.140 | 1.04×10¹⁸ | 2.4733 | −0.0952 | 0.0726 | 0.7533 | 0.0587 | 0.2609 |
| −0.120 | 2.26×10¹⁸ | 5.3514 | −0.2061 | 0.1570 | 1.6291 | 0.1270 | 0.5641 |
| −0.100 | 4.87×10¹⁸ | 11.5540 | −0.4462 | 0.3392 | 3.5139 | 0.2738 | 1.2164 |
| −0.080 | 1.05×10¹⁹ | 24.8332 | −0.9639 | 0.7297 | 7.5372 | 0.5869 | 2.6074 |
| −0.060 | 2.24×10¹⁹ | 52.8726 | −2.0739 | 1.5562 | 15.9780 | 1.2425 | 5.5201 |
| −0.040 | 4.69×10¹⁹ | 110.4650 | −4.4220 | 3.2606 | 33.0816 | 2.5630 | 11.4007 |
| −0.020 | 9.53×10¹⁹ | 222.8390 | −9.2374 | 6.6010 | 65.5331 | 5.0232 | 22.4955 |

Between those rows, the 1.0×10¹⁷ electrons per cm³ of a net doping of 10¹⁷ have this σ/τ, in the same unit:

```
    0.2373    -0.0091     0.0070
   -0.0091     0.0723     0.0056
    0.0070     0.0056     0.0250
```

Dividing by ne²/mₑ = 0.2818, also in that unit, gives 1/m in 1/mₑ:

```
    0.842    -0.032     0.025
   -0.032     0.257     0.020
    0.025     0.020     0.089
```

Its principal masses are 1.2 along [1 0 0], 3.9 along [1 2 0] and 12 along (−0.04, −0.12, 0.99). The conductivity mass of grains side by side is their harmonic mean, 2.53 mₑ. The Fermi level lies 0.201 eV from the edge, inside the gap, where one parabolic band of free electrons would hold 1.07×10¹⁶ per cm³. The density-of-states mass is therefore (1.00×10¹⁷/1.07×10¹⁶)^(2/3) = 4.44 mₑ.

With four different tenths of the k-points left out of the fit, though never the two at the edges, the conductivity mass is 2.525, 2.512, 2.526 and 2.526. Its largest change, 0.014 mₑ, is taken as the error from the sampling. BoltzTraP2's four fits and sums, for both carriers, took 27 s on 4 CPUs (AMD EPYC).

Hotter carriers reach further from the edge, where a band is no longer a parabola and other valleys begin:

| Carriers | T (K) | Lightest | Middle | Heaviest | Conductivity mass | Density-of-states mass |
| --- | --- | --- | --- | --- | --- | --- |
| holes | 300 | 2.46 | 4.37 | 7.81 | 3.93 | 3.96 |
| holes | 600 | 3.61 | 6.82 | 11.9 | 5.91 | 5.15 |
| holes | 900 | 4.66 | 9.41 | 14.9 | 7.73 | 5.57 |
| electrons | 300 | 1.18 | 3.88 | 11.7 | 2.53 | 4.44 |
| electrons | 600 | 1.37 | 6.75 | 17.7 | 3.20 | 4.54 |
| electrons | 900 | 1.59 | 10.4 | 23.8 | 3.92 | 4.46 |

A semilocal gap is too narrow, and that can make light carriers too light. As a check, the levels 0.04 Å⁻¹ to either side of each edge were calculated in r²SCAN and in the hybrid HSE06, both without spin–orbit coupling, though on different meshes, of 5×4×3 and 3×3×2. Bands that meet at an edge are averaged. Between the two edges' k-points the gap is 4.66 eV in r²SCAN and 5.41 eV in HSE06. The two functionals together took 1805 s on 60 CPUs (Intel Xeon).

VASP printed this for the hybrid's density:

```
       N       E                     dE             d eps       ncg     rms          rms(c)
DAV:   1    -0.592855809825E+02   -0.59286E+02   -0.22592E+00  2616   0.409E+01    0.205E+00
DAV:   2    -0.593589089798E+02   -0.73328E-01   -0.82566E-01  2136   0.381E+00    0.176E+00
DAV:   3    -0.593427336919E+02    0.16175E-01   -0.71479E-02  2832   0.200E+00    0.124E+00
DAV:   4    -0.593322412096E+02    0.10492E-01   -0.13370E-02  2304   0.840E-01    0.864E-01
DAV:   5    -0.593274647143E+02    0.47765E-02   -0.49080E-03  2104   0.435E-01    0.624E-01
DAV:   6    -0.593251505898E+02    0.23141E-02   -0.20113E-03  2320   0.236E-01    0.447E-01
DAV:   7    -0.593239935156E+02    0.11571E-02   -0.80498E-04  2488   0.140E-01    0.317E-01
DAV:   8    -0.593233994859E+02    0.59403E-03   -0.33381E-04  2192   0.904E-02    0.223E-01
DAV:   9    -0.593230931247E+02    0.30636E-03   -0.17005E-04  2056   0.668E-02    0.158E-01
DAV:  10    -0.593229346410E+02    0.15848E-03   -0.89892E-05  1616   0.509E-02    0.113E-01
DAV:  11    -0.593228523484E+02    0.82293E-04   -0.65018E-05  1496   0.438E-02    0.806E-02
DAV:  12    -0.593228097364E+02    0.42612E-04   -0.33524E-05  1256   0.405E-02    0.584E-02
DAV:  13    -0.593227895207E+02    0.20216E-04   -0.47640E-05  1280   0.405E-02    0.417E-02
DAV:  14    -0.593227795661E+02    0.99546E-05   -0.23351E-05  1048   0.361E-02    0.302E-02
DAV:  15    -0.593227752114E+02    0.43547E-05   -0.22562E-05  1024   0.344E-02    0.218E-02
DAV:  16    -0.593227739739E+02    0.12375E-05   -0.19869E-05   952   0.325E-02
   1 F= -.59322774E+02 E0= -.59322774E+02  d E =-.299628E-18
```

The levels in eV are:

| Carriers | Functional | At the edge | +axis 1 | +axis 2 | +axis 3 | −axis 1 | −axis 2 | −axis 3 |
| --- | --- | --- | --- | --- | --- | --- | --- | --- |
| holes | r²SCAN | −0.74260 | −0.75060 | −0.74450 | −0.74460 | −0.75060 | −0.74450 | −0.74460 |
| holes | HSE06 | −1.19070 | −1.19920 | −1.19260 | −1.19260 | −1.19920 | −1.19260 | −1.19260 |
| electrons | r²SCAN | 3.91340 | 3.92090 | 3.91750 | 3.91450 | 3.91850 | 3.91500 | 3.91500 |
| electrons | HSE06 | 4.22030 | 4.22890 | 4.22490 | 4.22100 | 4.22550 | 4.22160 | 4.22270 |

A rise is the mean of the two sides' distances from the edge, and a mass is 3.81 eV Å² × (0.04 Å⁻¹)² over it.

| Carriers | Along | Rise in r²SCAN (meV) | Rise in HSE06 (meV) | Mass in r²SCAN | Mass in HSE06 |
| --- | --- | --- | --- | --- | --- |
| holes | (−0.69, −0.72, 0.06) | 8.00 | 8.50 | 0.76 | 0.72 |
| holes | [−2 2 −1] | 1.90 | 1.90 | 3.2 | 3.2 |
| holes | (−0.22, 0.30, 0.93) | 2.00 | 1.90 | 3.0 | 3.2 |
| electrons | [−1 0 0] | 6.30 | 6.90 | 0.97 | 0.88 |
| electrons | [1 2 0] | 2.85 | 2.95 | 2.1 | 2.1 |
| electrons | (−0.04, −0.12, 0.99) | 1.35 | 1.55 | 4.5 | 3.9 |

At the edges HSE06 makes the holes 0.97 times as heavy and the electrons 0.92 times as heavy as r²SCAN does. The mobilities rest on r²SCAN's masses, and where polar phonons rule they go about as the mass to the power −3/2.

### The undoped crystal

A band holds carriers as N = 2(m kT/2πħ²)^(3/2) levels at its edge would, with m the density-of-states mass above. Heat then excites nᵢ = √(N_c N_v) exp(−E_g/2kT) of each kind. The gap is 4.655 + 2.364 = 7.019 eV, with the correction from the dielectric-dependent hybrid of r²SCAN, and is kept at its value for atoms at rest. Hybrids differ in how much exact exchange they mix in, and so in the gap. In the check of the masses above, HSE06 widens it by 5.411 − 4.656 = 0.755 eV. That would multiply nᵢ at 300 K by exp((2.364 − 0.755) eV/2kT), which is about 3.3×10¹³, and shows how uncertain nᵢ is.

| T (K) | N_c (per cm³) | N_v (per cm³) | E_g/2kT | nᵢ (per cm³) | Fermi level above the valence top (eV) |
| --- | --- | --- | --- | --- | --- |
| 300 | 2.35×10²⁰ | 1.97×10²⁰ | 135.75 | 2.39×10⁻³⁹ | 3.507 |
| 600 | 6.86×10²⁰ | 8.29×10²⁰ | 67.87 | 2.51×10⁻⁹ | 3.514 |
| 900 | 1.23×10²¹ | 1.72×10²¹ | 45.25 | 32.4 | 3.522 |

### Limits

A mass's error bar is its largest change when a tenth of the k-points is left out of the fit. That covers the sampling alone, and not the functional or the model. Along [1 2 0] and (−0.04, −0.12, 0.99) the electrons' mass is over 3, so their motion that way would be by hopping, and band transport's values along it aren't to be believed. Two of the electrons' bands meet within 0.1 eV of the edge. The series rounds such a crossing, which can move the mass by more than its error bar. Spin–orbit coupling is left out of S5, though heavy elements make up much of a band edge in the run that relaxed the cell, so that side's mass is uncertain. No Boltzmann mobility is given for holes. The holes' conductivity mass is over 3 electron masses, so they would go only about an atomic spacing between collisions, and band transport doesn't describe them. No Boltzmann mobility is given for electrons. It would need the static permittivity and the elastic constants of this cell from DFT. Whether the crystal can be doped is a question for its defects.

## Thermoelectric transport in KLuBr4 (S5)

The bands are VASP's, in r²SCAN, with a Hubbard U where the polymorph has one.

The values are those of state S5, which stands for the polymorph. The bands, and any rates of scattering, are those of the calculation of the carriers.

### From the bands alone

The Seebeck coefficient S is the mean entropy that a carrier takes with it, over its charge. It depends on how the time between collisions changes with energy, and not on its size, so with few carriers, all of one kind, the bands nearly settle it. Rigid bands are filled to each doping. Two simple models show how much it hangs on the scattering: one time for all carriers, and a rate in proportion to the density of states, as sound waves give. σ/τ is the conductivity for each second of that one time. A mean S is tr(σS)/tr σ, in which each direction counts by its conductivity, so off-diagonal terms can put it outside the three entries shown. The second model's rate can turn the sign of S, which is that model's doing and no prediction. Where heat excites about as many carriers as the doping gives, electrons and holes cancel in S, which then hangs on the gap and on the ratio of their times.

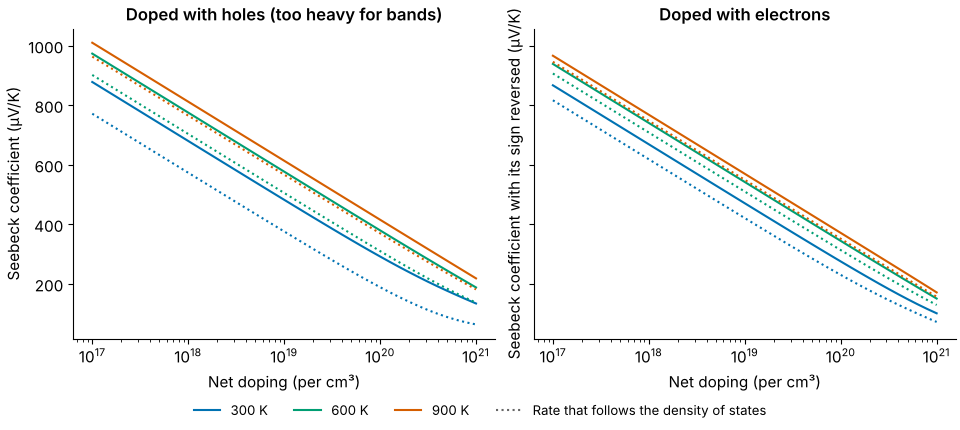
The Seebeck coefficient of KLuBr4 (S5) from its bands alone, for grains side by side. Solid lines give every carrier the same time between collisions, and dotted ones a rate of scattering in proportion to the density of states. Where the carriers are too heavy for bands, the values are only formal.

With holes, which are too heavy for band transport, so that these are formal values, BoltzTraP2's sums give the following, with S in μV/K:

| T (K) | Net doping per cm³ | Fermi level into the band (eV) | S xx | S yy | S zz | Mean S | Mean S in the second model | σ/τ (S/(m s)) |
| --- | --- | --- | --- | --- | --- | --- | --- | --- |
| 300 | 10¹⁷ | −0.196 | +848 | +892 | +902 | +878 | +772 | 7.17×10¹⁴ |
| 300 | 3×10¹⁷ | −0.168 | +753 | +797 | +807 | +784 | +677 | 2.15×10¹⁵ |
| 300 | 10¹⁸ | −0.137 | +650 | +694 | +704 | +680 | +574 | 7.16×10¹⁵ |
| 300 | 3×10¹⁸ | −0.108 | +555 | +599 | +609 | +586 | +479 | 2.15×10¹⁶ |
| 300 | 10¹⁹ | −0.077 | +452 | +496 | +506 | +483 | +376 | 7.13×10¹⁶ |
| 300 | 3×10¹⁹ | −0.048 | +359 | +402 | +413 | +390 | +284 | 2.12×10¹⁷ |
| 300 | 10²⁰ | −0.015 | +261 | +303 | +315 | +292 | +189 | 6.83×10¹⁷ |
| 300 | 3×10²⁰ | +0.019 | +179 | +218 | +231 | +211 | +115 | 1.90×10¹⁸ |
| 300 | 10²¹ | +0.064 | +103 | +138 | +148 | +134 | +64 | 5.44×10¹⁸ |
| 600 | 10¹⁷ | −0.467 | +949 | +979 | +990 | +974 | +902 | 4.77×10¹⁴ |
| 600 | 3×10¹⁷ | −0.410 | +854 | +884 | +895 | +879 | +808 | 1.43×10¹⁵ |
| 600 | 10¹⁸ | −0.347 | +750 | +780 | +792 | +776 | +704 | 4.77×10¹⁵ |
| 600 | 3×10¹⁸ | −0.291 | +656 | +686 | +697 | +681 | +609 | 1.43×10¹⁶ |
| 600 | 10¹⁹ | −0.228 | +552 | +582 | +593 | +577 | +506 | 4.76×10¹⁶ |
| 600 | 3×10¹⁹ | −0.171 | +458 | +488 | +499 | +483 | +412 | 1.42×10¹⁷ |
| 600 | 10²⁰ | −0.108 | +355 | +384 | +396 | +380 | +310 | 4.70×10¹⁷ |
| 600 | 3×10²⁰ | −0.048 | +263 | +291 | +303 | +287 | +222 | 1.37×10¹⁸ |
| 600 | 10²¹ | +0.024 | +168 | +191 | +203 | +188 | +137 | 4.23×10¹⁸ |
| 900 | 10¹⁷ | −0.756 | +997 | +1011 | +1029 | +1010 | +964 | 3.64×10¹⁴ |
| 900 | 3×10¹⁷ | −0.671 | +903 | +917 | +935 | +916 | +869 | 1.09×10¹⁵ |
| 900 | 10¹⁸ | −0.578 | +799 | +813 | +831 | +812 | +766 | 3.64×10¹⁵ |
| 900 | 3×10¹⁸ | −0.492 | +705 | +719 | +737 | +718 | +671 | 1.09×10¹⁶ |
| 900 | 10¹⁹ | −0.399 | +601 | +615 | +633 | +614 | +567 | 3.64×10¹⁶ |
| 900 | 3×10¹⁹ | −0.313 | +507 | +520 | +538 | +519 | +473 | 1.09×10¹⁷ |
| 900 | 10²⁰ | −0.219 | +403 | +417 | +435 | +416 | +370 | 3.61×10¹⁷ |
| 900 | 3×10²⁰ | −0.132 | +310 | +322 | +340 | +321 | +278 | 1.07×10¹⁸ |
| 900 | 10²¹ | −0.030 | +210 | +219 | +238 | +219 | +182 | 3.35×10¹⁸ |

With four different tenths of the k-points left out of the fit, the mean S at 300 K and 10¹⁹ holes per cm³ is +482.5, +482.7, +481.8 and +481.5.

With electrons, BoltzTraP2's sums give the following, with S in μV/K:

| T (K) | Net doping per cm³ | Fermi level into the band (eV) | S xx | S yy | S zz | Mean S | Mean S in the second model | σ/τ (S/(m s)) |
| --- | --- | --- | --- | --- | --- | --- | --- | --- |
| 300 | 10¹⁷ | −0.201 | −878 | −840 | −843 | −867 | −817 | 1.12×10¹⁵ |
| 300 | 3×10¹⁷ | −0.172 | −784 | −745 | −748 | −773 | −722 | 3.35×10¹⁵ |
| 300 | 10¹⁸ | −0.141 | −680 | −641 | −645 | −669 | −619 | 1.12×10¹⁶ |
| 300 | 3×10¹⁸ | −0.113 | −586 | −547 | −550 | −575 | −524 | 3.34×10¹⁶ |
| 300 | 10¹⁹ | −0.081 | −482 | −443 | −447 | −471 | −421 | 1.11×10¹⁷ |
| 300 | 3×10¹⁹ | −0.052 | −388 | −349 | −353 | −377 | −328 | 3.32×10¹⁷ |
| 300 | 10²⁰ | −0.019 | −287 | −246 | −252 | −276 | −230 | 1.09×10¹⁸ |
| 300 | 3×10²⁰ | +0.017 | −199 | −154 | −167 | −187 | −149 | 3.11×10¹⁸ |
| 300 | 10²¹ | +0.071 | −112 | −58 | −89 | −101 | −72 | 9.12×10¹⁸ |
| 600 | 10¹⁷ | −0.457 | −951 | −892 | −916 | −939 | −907 | 8.79×10¹⁴ |
| 600 | 3×10¹⁷ | −0.400 | −857 | −797 | −822 | −845 | −812 | 2.64×10¹⁵ |
| 600 | 10¹⁸ | −0.338 | −753 | −693 | −718 | −741 | −709 | 8.79×10¹⁵ |
| 600 | 3×10¹⁸ | −0.281 | −658 | −599 | −623 | −646 | −614 | 2.64×10¹⁶ |
| 600 | 10¹⁹ | −0.218 | −555 | −495 | −520 | −542 | −510 | 8.78×10¹⁶ |
| 600 | 3×10¹⁹ | −0.161 | −460 | −400 | −425 | −448 | −416 | 2.63×10¹⁷ |
| 600 | 10²⁰ | −0.097 | −357 | −296 | −322 | −345 | −314 | 8.68×10¹⁷ |
| 600 | 3×10²⁰ | −0.035 | −263 | −201 | −229 | −251 | −223 | 2.54×10¹⁸ |
| 600 | 10²¹ | +0.045 | −162 | −93 | −128 | −151 | −129 | 7.77×10¹⁸ |
| 900 | 10¹⁷ | −0.730 | −976 | −918 | −949 | −967 | −946 | 7.19×10¹⁴ |
| 900 | 3×10¹⁷ | −0.645 | −881 | −823 | −854 | −872 | −852 | 2.16×10¹⁵ |
| 900 | 10¹⁸ | −0.552 | −778 | −720 | −751 | −768 | −748 | 7.19×10¹⁵ |
| 900 | 3×10¹⁸ | −0.466 | −683 | −625 | −656 | −674 | −653 | 2.16×10¹⁶ |
| 900 | 10¹⁹ | −0.373 | −579 | −521 | −553 | −570 | −550 | 7.18×10¹⁶ |
| 900 | 3×10¹⁹ | −0.287 | −484 | −426 | −458 | −475 | −455 | 2.15×10¹⁷ |
| 900 | 10²⁰ | −0.192 | −381 | −322 | −354 | −371 | −352 | 7.12×10¹⁷ |
| 900 | 3×10²⁰ | −0.102 | −285 | −226 | −260 | −277 | −258 | 2.09×10¹⁸ |
| 900 | 10²¹ | +0.007 | −179 | −118 | −156 | −171 | −157 | 6.46×10¹⁸ |

With four different tenths of the k-points left out of the fit, the mean S at 300 K and 10¹⁹ electrons per cm³ is −471.0, −469.9, −471.1 and −471.0.

### Limits

The error bar on a Seebeck coefficient from the bands alone is its largest change when a tenth of the k-points is left out of the fit. That covers the sampling alone, and not the functional or the model. At the edges HSE06 makes the holes 0.97 times as heavy and the electrons 0.92 times as heavy as r²SCAN does. The mobilities rest on r²SCAN's masses, and where polar phonons rule they go about as the mass to the power −3/2. Along [1 2 0] and (−0.04, −0.12, 0.99) the electrons' mass is over 3, so their motion that way would be by hopping, and band transport's values along it aren't to be believed. Two of the electrons' bands meet within 0.1 eV of the edge. The series rounds such a crossing, which can move the mass by more than its error bar. Spin–orbit coupling is left out of S5, though heavy elements make up much of a band edge in the run that relaxed the cell, so that side's mass is uncertain. No power factor is given for holes. The holes' conductivity mass is over 3 electron masses, so they would go only about an atomic spacing between collisions, and band transport doesn't describe them. No power factor is given for electrons. It would need the static permittivity and the elastic constants of this cell from DFT. The holes are so heavy that they may hop, and the Seebeck coefficient of a band then doesn't apply. The bands are taken as rigid, and as they are at 0 K. Whether the crystal can be doped so far, or survives these temperatures, isn't decided here.
